# Simulated properties of Lu9Nb2Tl, polymorph F1

Lu9Nb2Tl is treated as an alloy, with no charges. A structure search gave the polymorphs and their orderings their names. “The learned potential” is the interatomic potential of that search. PET-MAD and PET-OMat are open learned potentials, and are named wherever they're used. Our DFT code, like VASP, is a plane-wave DFT code. These logs supplement a report on the compound, whose other calculations supply the inputs that aren't derived here.

F1-1, one ordering of polymorph F1, as calculated in r²SCAN+rVV10 with no U, in fractional coordinates:
P4/nmm (origin choice 1); a 3.448, b 3.448, c 106.591, α 90.0, β 90.0, γ 90.0
Lu 2c 0.000 0.500 0.093
Lu 2c 0.500 0.000 0.815
Lu 2c 0.500 0.000 0.946
Lu 2c 0.500 0.000 0.116
Lu 2c 0.000 0.500 0.838
Lu 2c 0.000 0.500 0.746
Lu 2c 0.500 0.000 0.678
Lu 2c 0.000 0.500 0.792
Lu 2c 0.500 0.000 0.724
Lu 2c 0.000 0.500 0.655
Lu 2c 0.500 0.000 0.861
Lu 2c 0.500 0.000 0.769
Lu 2c 0.000 0.500 0.701
Lu 2c 0.000 0.500 0.609
Lu 2c 0.500 0.000 0.476
Lu 2c 0.500 0.000 0.586
Lu 2c 0.000 0.500 0.368
Lu 2c 0.000 0.500 0.563
Nb 2c 0.500 0.000 0.036
Nb 2c 0.000 0.500 0.022
Nb 2c 0.000 0.500 0.993
Nb 2c 0.500 0.000 0.506
Tl 2c 0.500 0.000 0.074
Tl 2c 0.500 0.000 0.544
Lu has 12 or 13 neighbours at 3.12–3.46 Å; Nb has 9 to 14 neighbours at 2.77–3.45 Å (uncounted ones from 3.45); Tl has 8 neighbours at 3.20–3.21 Å.

A calculation below may use another cell or other axes, or relax the structure again.

## Charges and bonding of Lu9Nb2Tl in polymorph F1

Values are for ordering F1-1 (P4/nmm) alone. It stands for 100% of this polymorph's weight at 300 K, which includes any orderings that have no DFT of their own.

Bader's analysis divides space at the surfaces across which the electron density has no gradient, so that each nucleus has a basin. The basins were found in the density of all electrons, rebuilt from the projector-augmented waves, with the weights of Yu and Trinkle in critic2. The smooth valence density was then added up in them, since a grid can't resolve the cusps at the nuclei.

The cell has 48 atoms, and these vectors in Å, which fix the axes x, y and z and all fractional coordinates: a₁ = (3.4478, 0.0000, 0.0000); a₂ = (0.0000, 3.4478, 0.0000); a₃ = (0.0000, 0.0000, 106.5906). The density is that of r²SCAN+rVV10 in VASP at 600 eV, on a 7×7×1 mesh of k-points, and is tabulated on a grid of 60×60×1800 points.

```
       N       E                     dE             d eps       ncg     rms          rms(c)
DAV:   1    -0.100509624606E+05   -0.10051E+05   -0.57590E+04 19455   0.803E+02    0.438E+03
DAV:   2    -0.629329111003E+04    0.37577E+04   -0.30670E+05 20205   0.225E+03    0.142E+03
DAV:   3    -0.202060773909E+04    0.42727E+04   -0.13285E+05 21570   0.213E+03    0.249E+03
DAV:   4    -0.854479136857E+04   -0.65242E+04   -0.58340E+04 22140   0.907E+02    0.768E+02
DAV:   5    -0.338407636067E+04    0.51607E+04   -0.68944E+04 20625   0.129E+03    0.638E+02
DAV:   6    -0.274497109863E+04    0.63911E+03   -0.21926E+04 19155   0.956E+02    0.649E+02
DAV:   7    -0.238643833798E+04    0.35853E+03   -0.10818E+04 17625   0.324E+02    0.716E+02
DAV:   8    -0.240556299651E+04   -0.19125E+02   -0.34362E+03 18720   0.135E+02    0.718E+02
DAV:   9    -0.219253637602E+04    0.21303E+03   -0.97623E+02 18720   0.878E+01    0.676E+02
DAV:  10    -0.214694233392E+04    0.45594E+02   -0.46643E+02 19665   0.351E+01    0.649E+02
DAV:  11    -0.215191933057E+04   -0.49770E+01   -0.13127E+02 19830   0.153E+01    0.628E+02
DAV:  12    -0.208620887502E+04    0.65710E+02   -0.87952E+01 16125   0.183E+01    0.563E+02
DAV:  13    -0.205981128697E+04    0.26398E+02   -0.57502E+01 16185   0.115E+01    0.523E+02
DAV:  14    -0.185501515513E+04    0.20480E+03   -0.43387E+02 15120   0.404E+01    0.322E+02
DAV:  15    -0.185001962613E+04    0.49955E+01   -0.85883E+01 18660   0.162E+01    0.309E+02
DAV:  16    -0.185028943050E+04   -0.26980E+00   -0.16109E+01 20790   0.558E+00    0.308E+02
DAV:  17    -0.185166130321E+04   -0.13719E+01   -0.48996E+00 18945   0.397E+00    0.311E+02
DAV:  18    -0.183667320263E+04    0.14988E+02   -0.25827E+01 16965   0.169E+01    0.297E+02
DAV:  19    -0.182881860956E+04    0.78546E+01   -0.52692E+01 15450   0.242E+01    0.319E+02
DAV:  20    -0.180913548462E+04    0.19683E+02   -0.33206E+01 17415   0.126E+01    0.297E+02
DAV:  21    -0.180614164006E+04    0.29938E+01   -0.10468E+01 17565   0.633E+00    0.285E+02
DAV:  22    -0.180620675445E+04   -0.65114E-01   -0.63860E+00 18345   0.530E+00    0.274E+02
DAV:  23    -0.180662552651E+04   -0.41877E+00   -0.82876E+00 16830   0.727E+00    0.250E+02
DAV:  24    -0.180502337961E+04    0.16021E+01   -0.52039E+00 16980   0.563E+00    0.230E+02
DAV:  25    -0.180131460206E+04    0.37088E+01   -0.29016E+00 17220   0.448E+00    0.214E+02
DAV:  26    -0.179239977570E+04    0.89148E+01   -0.64475E+00 16515   0.738E+00    0.180E+02
DAV:  27    -0.178114800726E+04    0.11252E+02   -0.18948E+01 17115   0.118E+01    0.126E+02
DAV:  28    -0.177745789427E+04    0.36901E+01   -0.11791E+01 16845   0.657E+00    0.113E+02
DAV:  29    -0.177537598129E+04    0.20819E+01   -0.79222E+00 15990   0.767E+00    0.125E+02
DAV:  30    -0.176677910538E+04    0.85969E+01   -0.29194E+01 16215   0.188E+01    0.485E+01
DAV:  31    -0.176674289412E+04    0.36211E-01   -0.86726E+00 17685   0.813E+00    0.565E+01
DAV:  32    -0.176706797323E+04   -0.32508E+00   -0.31142E+00 18735   0.337E+00    0.453E+01
DAV:  33    -0.176651001934E+04    0.55795E+00   -0.12265E+00 18615   0.277E+00    0.428E+01
DAV:  34    -0.176503429094E+04    0.14757E+01   -0.11505E+00 16485   0.227E+00    0.363E+01
DAV:  35    -0.176418567317E+04    0.84862E+00   -0.92561E-01 16365   0.328E+00    0.350E+01
DAV:  36    -0.176328159878E+04    0.90407E+00   -0.13502E+00 16155   0.296E+00    0.253E+01
DAV:  37    -0.176285608862E+04    0.42551E+00   -0.58899E-01 17655   0.214E+00    0.233E+01
DAV:  38    -0.176237820599E+04    0.47788E+00   -0.52115E-01 16365   0.257E+00    0.181E+01
DAV:  39    -0.176188312267E+04    0.49508E+00   -0.80105E-01 16215   0.382E+00    0.134E+01
DAV:  40    -0.176186712762E+04    0.15995E-01   -0.26515E-01 16860   0.242E+00    0.132E+01
DAV:  41    -0.176175171023E+04    0.11542E+00   -0.21759E-01 15975   0.200E+00    0.113E+01
DAV:  42    -0.176167356710E+04    0.78143E-01   -0.15395E-01 16230   0.151E+00    0.887E+00
DAV:  43    -0.176166333984E+04    0.10227E-01   -0.62219E-02 16365   0.162E+00    0.792E+00
DAV:  44    -0.176164267210E+04    0.20668E-01   -0.38889E-02 17370   0.125E+00    0.673E+00
DAV:  45    -0.176162128257E+04    0.21390E-01   -0.53607E-02 16200   0.124E+00    0.621E+00
DAV:  46    -0.176162224644E+04   -0.96386E-03   -0.22628E-02 16575   0.993E-01    0.608E+00
DAV:  47    -0.176165917195E+04   -0.36926E-01   -0.10615E-01 15045   0.492E+00    0.340E+00
DAV:  48    -0.176165520254E+04    0.39694E-02   -0.46222E-02 17175   0.731E-01    0.367E+00
DAV:  49    -0.176165272859E+04    0.24739E-02   -0.12164E-02 18285   0.123E+00    0.390E+00
DAV:  50    -0.176165662856E+04   -0.39000E-02   -0.74596E-03 17190   0.410E-01    0.397E+00
DAV:  51    -0.176165917506E+04   -0.25465E-02   -0.27392E-03 17535   0.296E-01    0.401E+00
DAV:  52    -0.176168038823E+04   -0.21213E-01   -0.70286E-02 17100   0.202E+00    0.458E+00
DAV:  53    -0.176168059279E+04   -0.20456E-03   -0.23334E-02 16560   0.105E+00    0.474E+00
DAV:  54    -0.176169247230E+04   -0.11880E-01   -0.15468E-02 16320   0.630E-01    0.467E+00
DAV:  55    -0.176167117746E+04    0.21295E-01   -0.11631E-02 15885   0.934E-01    0.444E+00
DAV:  56    -0.176164073052E+04    0.30447E-01   -0.38591E-02 16335   0.238E+00    0.370E+00
DAV:  57    -0.176164552063E+04   -0.47901E-02   -0.13821E-01 16365   0.280E+00    0.313E+00
DAV:  58    -0.176163661988E+04    0.89007E-02   -0.35756E-02 16950   0.172E+00    0.224E+00
DAV:  59    -0.176162291639E+04    0.13703E-01   -0.36403E-02 15810   0.182E+00    0.176E+00
DAV:  60    -0.176162212801E+04    0.78838E-03   -0.16542E-02 16170   0.101E+00    0.159E+00
DAV:  61    -0.176162034496E+04    0.17831E-02   -0.61230E-03 16410   0.109E+00    0.146E+00
DAV:  62    -0.176162118687E+04   -0.84191E-03   -0.15544E-02 16950   0.159E+00    0.882E-01
DAV:  63    -0.176161949511E+04    0.16918E-02   -0.66830E-03 18225   0.757E-01    0.666E-01
DAV:  64    -0.176161869725E+04    0.79785E-03   -0.34980E-03 16815   0.893E-01    0.599E-01
DAV:  65    -0.176161832488E+04    0.37237E-03   -0.26616E-03 16365   0.433E-01    0.543E-01
DAV:  66    -0.176161837258E+04   -0.47701E-04   -0.17707E-03 16080   0.249E-01    0.493E-01
DAV:  67    -0.176161817795E+04    0.19463E-03   -0.14839E-03 16425   0.459E-01    0.333E-01
DAV:  68    -0.176161803016E+04    0.14779E-03   -0.88148E-04 16380   0.341E-01    0.284E-01
DAV:  69    -0.176161803989E+04   -0.97225E-05   -0.47041E-04 15675   0.230E-01    0.237E-01
DAV:  70    -0.176161803354E+04    0.63496E-05   -0.39684E-04 15405   0.279E-01    0.165E-01
DAV:  71    -0.176161803433E+04   -0.79500E-06   -0.26831E-04 12945   0.154E-01    0.106E-01
DAV:  72    -0.176161795038E+04    0.83954E-04   -0.19368E-04 13485   0.220E-01    0.392E-02
DAV:  73    -0.176161794942E+04    0.96211E-06   -0.31211E-04 11595   0.122E-01    0.398E-02
DAV:  74    -0.176161795135E+04   -0.19367E-05   -0.13788E-04  9000   0.110E-01
   1 F= -.17616180E+04 E0= -.17614825E+04  d E =-.270966E+00
```

This is critic2's table, with the atoms in order of atomic number. Volumes are in bohr³, each of 0.14818 Å³. The last column has the valence electrons in each basin, and the columns cp, ncp and mult, which label the sites, aren't used. Nor are Pop and Lap, the sums of the whole density and its Laplacian, which the cusps spoil.

```
* Integrated atomic properties
# Integrable properties 1 to 4
# Id   cp   ncp   Name  Z   mult     Volume            Pop             Lap          electrons
  1    1    1      Nb   41  --   1.55910988E+02  4.35686910E+01 -1.51657031E+00  1.36004702E+01
  2    2    1      Nb   41  --   1.55910988E+02  4.35686910E+01 -1.51657076E+00  1.36004702E+01
  3    3    2      Nb   41  --   1.26273692E+02  4.06261336E+01  7.07510647E-01  1.30272561E+01
  4    4    3      Nb   41  --   1.25159287E+02  4.00744691E+01  3.06644298E-01  1.29346010E+01
  5    5    3      Nb   41  --   1.25159287E+02  4.00744691E+01  3.06644323E-01  1.29346010E+01
  6    6    2      Nb   41  --   1.26273692E+02  4.06261336E+01  7.07510655E-01  1.30272561E+01
  7    7    4      Nb   41  --   1.53013028E+02  7.64338566E+01 -8.39514651E+01  1.35780528E+01
  8    8    4      Nb   41  --   1.53013028E+02  7.64338566E+01 -8.39513889E+01  1.35780528E+01
  9    9    5      Lu   71  --   1.58950821E+02  8.39676374E+01 -6.58614029E-01  2.43572617E+01
  10   10   6      Lu   71  --   1.92793863E+02  7.63527363E+01  2.44190799E+00  2.49490492E+01
  11   11   7      Lu   71  --   1.17468227E+02  6.99504892E+01  1.11674243E+00  2.38098847E+01
  12   12   7      Lu   71  --   1.17468227E+02  6.99504892E+01  1.11674242E+00  2.38098847E+01
  13   13   8      Lu   71  --   1.85329208E+02  1.56034320E+02  1.01379341E+00  2.48306935E+01
  14   14   5      Lu   71  --   1.58950821E+02  8.39676374E+01 -6.58614646E-01  2.43572617E+01
  15   15   9      Lu   71  --   1.92694493E+02  7.02178577E+01 -1.02289758E+00  2.49423972E+01
  16   16   10     Lu   71  --   1.92666880E+02  7.13401963E+01 -7.48382138E-01  2.49466897E+01
  17   17   11     Lu   71  --   1.92583539E+02  1.28101131E+02  2.51317692E+00  2.49444611E+01
  18   18   8      Lu   71  --   1.85329208E+02  1.56034320E+02  1.01378766E+00  2.48306935E+01
  19   19   12     Lu   71  --   1.92633224E+02  3.88602855E+02 -1.37241963E+00  2.49445802E+01
  20   20   13     Lu   71  --   1.92673513E+02  7.00708472E+01 -9.60173445E-01  2.49468545E+01
  21   21   14     Lu   71  --   1.92679353E+02  1.99392522E+02 -3.76600940E+00  2.49468796E+01
  22   22   15     Lu   71  --   1.93391145E+02  7.26304174E+01  5.37448773E-01  2.49417907E+01
  23   23   16     Lu   71  --   1.92742423E+02  9.71300064E+01  4.46596176E-01  2.49487052E+01
  24   24   17     Lu   71  --   1.92785449E+02  7.24130180E+01 -6.64271956E-01  2.49494766E+01
  25   25   18     Lu   71  --   1.92936878E+02  7.01396951E+01 -1.96286974E+00  2.49384170E+01
  26   26   17     Lu   71  --   1.92785449E+02  7.24130180E+01 -6.64273601E-01  2.49494766E+01
  27   27   19     Lu   71  --   1.16471198E+02  1.45305720E+02  6.31228079E+00  2.37878248E+01
  28   28   20     Lu   71  --   1.84849666E+02  9.32596720E+01 -1.05916455E+01  2.48250465E+01
  29   29   19     Lu   71  --   1.16471198E+02  1.45305720E+02  6.31228018E+00  2.37878248E+01
  30   30   21     Lu   71  --   1.92603846E+02  7.25522909E+01  3.13088104E+00  2.49409800E+01
  31   31   22     Lu   71  --   1.61591674E+02  2.16175034E+02 -1.28489970E+01  2.44096188E+01
  32   32   21     Lu   71  --   1.92603846E+02  7.25522909E+01  3.13088268E+00  2.49409800E+01
  33   33   20     Lu   71  --   1.84849666E+02  9.32596720E+01 -1.05916397E+01  2.48250465E+01
  34   34   11     Lu   71  --   1.92583539E+02  1.28101131E+02  2.51317099E+00  2.49444611E+01
  35   35   16     Lu   71  --   1.92742423E+02  9.71300064E+01  4.46610150E-01  2.49487052E+01
  36   36   9      Lu   71  --   1.92694493E+02  7.02178577E+01 -1.02289299E+00  2.49423972E+01
  37   37   18     Lu   71  --   1.92936878E+02  7.01396951E+01 -1.96285750E+00  2.49384170E+01
  38   38   13     Lu   71  --   1.92673513E+02  7.00708472E+01 -9.60172688E-01  2.49468545E+01
  39   39   12     Lu   71  --   1.92633224E+02  3.88602855E+02 -1.37240600E+00  2.49445802E+01
  40   40   15     Lu   71  --   1.93391145E+02  7.26304174E+01  5.37444846E-01  2.49417907E+01
  41   41   14     Lu   71  --   1.92679353E+02  1.99392522E+02 -3.76600301E+00  2.49468796E+01
  42   42   10     Lu   71  --   1.92666880E+02  7.13401963E+01 -7.48409859E-01  2.49466897E+01
  43   43   6      Lu   71  --   1.92793863E+02  7.63527363E+01  2.44190150E+00  2.49490492E+01
  44   44   22     Lu   71  --   1.61591679E+02  2.16175034E+02 -1.28489915E+01  2.44096189E+01
  45   45   23     Tl   81  --   2.14575131E+02  8.44688069E+01 -1.49244607E-01  1.63170681E+01
  46   46   23     Tl   81  --   2.14575131E+02  8.44688069E+01 -1.49243236E-01  1.63170681E+01
  47   47   24     Tl   81  --   2.14382979E+02  2.61385930E+03  1.03236281E+02  1.63161340E+01
  48   48   24     Tl   81  --   2.14382979E+02  2.61385930E+03  1.03236182E+02  1.63161340E+01
  49    --   --    ??   --  --   1.53840892E+00  2.86255433E-02 -6.76061010E-01  2.86217710E-02
  50    --   --    ??   --  --   1.53840753E+00  2.86255174E-02 -6.76059930E-01  2.86217451E-02
  51    --   --    ??   --  --   1.53840668E+00  2.86255016E-02 -6.76060414E-01  2.86217293E-02
  52    --   --    ??   --  --   1.53840357E+00  2.86254439E-02 -6.76058766E-01  2.86216716E-02
  53    --   --    ??   --  --   2.52644108E+00  4.68397298E-02 -6.86297274E-02  4.68362997E-02
  54    --   --    ??   --  --   2.52644108E+00  4.68397297E-02 -6.86297745E-02  4.68362997E-02
  55    --   --    ??   --  --   2.52644097E+00  4.68397277E-02 -6.86297253E-02  4.68362976E-02
  56    --   --    ??   --  --   2.52644096E+00  4.68397275E-02 -6.86297714E-02  4.68362974E-02
  57    --   --    ??   --  --   1.70121188E+00  3.03819143E-02  1.01740510E-02  3.03827377E-02
  58    --   --    ??   --  --   1.70121189E+00  3.03819145E-02  1.01740272E-02  3.03827379E-02
  59    --   --    ??   --  --   1.70121188E+00  3.03819145E-02  1.01741349E-02  3.03827378E-02
  60    --   --    ??   --  --   1.70121187E+00  3.03819143E-02  1.01741489E-02  3.03827376E-02
  61    --   --    ??   --  --   1.62472536E+00  2.90864426E-02 -2.53419472E-02  2.90870020E-02
  62    --   --    ??   --  --   1.62472537E+00  2.90864426E-02 -2.53419566E-02  2.90870021E-02
  63    --   --    ??   --  --   1.62472537E+00  2.90864427E-02 -2.53419540E-02  2.90870021E-02
  64    --   --    ??   --  --   1.62472537E+00  2.90864427E-02 -2.53419710E-02  2.90870021E-02
  65    --   --    ??   --  --   1.59236077E+00  2.85146296E-02  3.30270633E-03  2.85165703E-02
  66    --   --    ??   --  --   1.59236077E+00  2.85146296E-02  3.30260625E-03  2.85165703E-02
  67    --   --    ??   --  --   1.59236077E+00  2.85146297E-02  3.30270832E-03  2.85165703E-02
  68    --   --    ??   --  --   1.59236077E+00  2.85146296E-02  3.30260836E-03  2.85165702E-02
  69    --   --    ??   --  --   1.54069614E+00  2.75835861E-02 -2.12131014E-02  2.75811381E-02
  70    --   --    ??   --  --   1.54069612E+00  2.75835858E-02 -2.12131070E-02  2.75811379E-02
  71    --   --    ??   --  --   1.54069614E+00  2.75835862E-02 -2.12132418E-02  2.75811382E-02
  72    --   --    ??   --  --   1.54069612E+00  2.75835858E-02 -2.12132616E-02  2.75811379E-02
  73    --   --    ??   --  --   1.52591822E+00  2.73156755E-02 -2.51781229E-04  2.73165656E-02
  74    --   --    ??   --  --   1.52591822E+00  2.73156754E-02 -2.51781773E-04  2.73165656E-02
  75    --   --    ??   --  --   1.52591822E+00  2.73156756E-02 -2.51781618E-04  2.73165657E-02
  76    --   --    ??   --  --   1.52591822E+00  2.73156756E-02 -2.51782088E-04  2.73165657E-02
  77    --   --    ??   --  --   1.70509044E+00  3.03334005E-02  1.03976678E-02  3.03373196E-02
  78    --   --    ??   --  --   1.70509043E+00  3.03334003E-02  1.03976368E-02  3.03373194E-02
  79    --   --    ??   --  --   1.70509042E+00  3.03334003E-02  1.03976593E-02  3.03373194E-02
  80    --   --    ??   --  --   1.70509043E+00  3.03334005E-02  1.03976477E-02  3.03373195E-02
  81    --   --    ??   --  --   1.54549013E+00  2.76632995E-02  7.91536833E-04  2.76641376E-02
  82    --   --    ??   --  --   1.54549013E+00  2.76632995E-02  7.91529994E-04  2.76641376E-02
  83    --   --    ??   --  --   1.54549013E+00  2.76632995E-02  7.91533668E-04  2.76641376E-02
  84    --   --    ??   --  --   1.54549013E+00  2.76632995E-02  7.91523453E-04  2.76641376E-02
  85    --   --    ??   --  --   1.52949329E+00  2.73562217E-02 -1.95890804E-02  2.73528978E-02
  86    --   --    ??   --  --   1.52949329E+00  2.73562218E-02 -1.95890548E-02  2.73528978E-02
  87    --   --    ??   --  --   1.52949329E+00  2.73562217E-02 -1.95890704E-02  2.73528978E-02
  88    --   --    ??   --  --   1.52949329E+00  2.73562217E-02 -1.95890977E-02  2.73528978E-02
  89    --   --    ??   --  --   1.46865324E+00  2.62640667E-02  1.35360492E-02  2.62629804E-02
  90    --   --    ??   --  --   1.46865324E+00  2.62640668E-02  1.35360674E-02  2.62629805E-02
  91    --   --    ??   --  --   1.46865324E+00  2.62640668E-02  1.35359781E-02  2.62629804E-02
  92    --   --    ??   --  --   1.46865323E+00  2.62640667E-02  1.35359672E-02  2.62629803E-02
  93    --   --    ??   --  --   1.45727675E+00  2.60554719E-02 -3.42659120E-03  2.60568801E-02
  94    --   --    ??   --  --   1.45727675E+00  2.60554719E-02 -3.42664860E-03  2.60568801E-02
  95    --   --    ??   --  --   1.45727675E+00  2.60554719E-02 -3.42665393E-03  2.60568801E-02
  96    --   --    ??   --  --   1.45727675E+00  2.60554720E-02 -3.42659839E-03  2.60568801E-02
  97    --   --    ??   --  --   1.44498588E+00  2.58385639E-02 -5.34894039E-03  2.58361256E-02
  98    --   --    ??   --  --   1.44498587E+00  2.58385637E-02 -5.34893881E-03  2.58361255E-02
  99    --   --    ??   --  --   1.44498587E+00  2.58385637E-02 -5.34892206E-03  2.58361255E-02
  100   --   --    ??   --  --   1.44498588E+00  2.58385639E-02 -5.34892464E-03  2.58361256E-02
  101   --   --    ??   --  --   1.45526507E+00  2.59899911E-02  1.38436792E-02  2.59928493E-02
  102   --   --    ??   --  --   1.45526506E+00  2.59899911E-02  1.38437698E-02  2.59928493E-02
  103   --   --    ??   --  --   1.45526506E+00  2.59899911E-02  1.38437686E-02  2.59928493E-02
  104   --   --    ??   --  --   1.45526506E+00  2.59899910E-02  1.38436757E-02  2.59928492E-02
  105   --   --    ??   --  --   1.40496634E+00  2.50621306E-02 -7.03348847E-03  2.50644523E-02
  106   --   --    ??   --  --   1.40496633E+00  2.50621303E-02 -7.03352226E-03  2.50644520E-02
  107   --   --    ??   --  --   1.40496635E+00  2.50621306E-02 -7.03352088E-03  2.50644523E-02
  108   --   --    ??   --  --   1.40496633E+00  2.50621303E-02 -7.03348786E-03  2.50644520E-02
------------------------------------------------------------------------------------------------
  Sum                            8.55056494E+03  1.01070670E+04  5.38563733E-09  1.06400003E+03
```

critic2 took 14.0 s, reading the grids included, with 16 threads (AMD EPYC).

The basins hold 1064.001 of the cell's 1064 valence electrons, and fill 1267.06 of its 1267.06 Å³. An atom's charge is the valence count that the calculation gives it, less the electrons N in its basin. Its radius is that of a sphere of the basin's volume.

| Site | Atoms | Fractional position | Valence | N | Charge (e) | Volume (Å³) | Radius (Å) |
| --- | --- | --- | --- | --- | --- | --- | --- |
| Lu1 | 2 | 0.000 0.500 0.093 | 25 | 24.357 | +0.643 | 23.55 | 1.78 |
| Lu2 | 2 | 0.500 0.000 0.815 | 25 | 24.949 | +0.051 | 28.57 | 1.90 |
| Lu3 | 2 | 0.500 0.000 0.946 | 25 | 23.810 | +1.190 | 17.41 | 1.61 |
| Lu4 | 2 | 0.500 0.000 0.116 | 25 | 24.831 | +0.169 | 27.46 | 1.87 |
| Lu5 | 2 | 0.000 0.500 0.838 | 25 | 24.942 | +0.058 | 28.55 | 1.90 |
| Lu6 | 2 | 0.000 0.500 0.746 | 25 | 24.947 | +0.053 | 28.55 | 1.90 |
| Lu7 | 2 | 0.500 0.000 0.678 | 25 | 24.945 | +0.055 | 28.54 | 1.90 |
| Lu8 | 2 | 0.000 0.500 0.792 | 25 | 24.945 | +0.055 | 28.55 | 1.90 |
| Lu9 | 2 | 0.500 0.000 0.724 | 25 | 24.947 | +0.053 | 28.55 | 1.90 |
| Lu10 | 2 | 0.000 0.500 0.655 | 25 | 24.947 | +0.053 | 28.55 | 1.90 |
| Lu11 | 2 | 0.500 0.000 0.861 | 25 | 24.942 | +0.058 | 28.66 | 1.90 |
| Lu12 | 2 | 0.500 0.000 0.769 | 25 | 24.949 | +0.051 | 28.56 | 1.90 |
| Lu13 | 2 | 0.000 0.500 0.701 | 25 | 24.950 | +0.050 | 28.57 | 1.90 |
| Lu14 | 2 | 0.000 0.500 0.609 | 25 | 24.938 | +0.062 | 28.59 | 1.90 |
| Lu15 | 2 | 0.500 0.000 0.476 | 25 | 23.788 | +1.212 | 17.26 | 1.60 |
| Lu16 | 2 | 0.500 0.000 0.586 | 25 | 24.825 | +0.175 | 27.39 | 1.87 |
| Lu17 | 2 | 0.000 0.500 0.368 | 25 | 24.941 | +0.059 | 28.54 | 1.90 |
| Lu18 | 2 | 0.000 0.500 0.563 | 25 | 24.410 | +0.590 | 23.95 | 1.79 |
| Nb1 | 2 | 0.500 0.000 0.036 | 13 | 13.601 | -0.601 | 23.10 | 1.77 |
| Nb2 | 2 | 0.000 0.500 0.022 | 13 | 13.027 | -0.027 | 18.71 | 1.65 |
| Nb3 | 2 | 0.000 0.500 0.993 | 13 | 12.935 | +0.065 | 18.55 | 1.64 |
| Nb4 | 2 | 0.500 0.000 0.506 | 13 | 13.578 | -0.578 | 22.67 | 1.76 |
| Tl1 | 2 | 0.500 0.000 0.074 | 15 | 16.317 | -1.317 | 31.80 | 1.97 |
| Tl2 | 2 | 0.500 0.000 0.544 | 15 | 16.316 | -1.316 | 31.77 | 1.96 |

The density also has 60 maxima away from the nuclei, whose 1.73 electrons a cell belong to no atom here. The largest holds 0.05.

For an error bar the charges were found again in r²SCAN with lighter settings: 500 eV, a 7×7×1 mesh, a grid of 48×48×1500 points and no rVV10.

```
* Integrated atomic properties
# Integrable properties 1 to 4
# Id   cp   ncp   Name  Z   mult     Volume            Pop             Lap          electrons
  1    1    1      Nb   41  --   1.55746029E+02  9.52464553E+01 -1.97229192E+00  1.35952970E+01
  2    2    1      Nb   41  --   1.55746029E+02  9.52464553E+01 -1.97229173E+00  1.35952970E+01
  3    3    2      Nb   41  --   1.26180045E+02  4.12636948E+01 -4.52038020E-01  1.30248557E+01
  4    4    3      Nb   41  --   1.25372426E+02  5.01538483E+01 -3.14094689E+00  1.29417426E+01
  5    5    3      Nb   41  --   1.25372426E+02  5.01538483E+01 -3.14094689E+00  1.29417426E+01
  6    6    2      Nb   41  --   1.26180045E+02  4.12636948E+01 -4.52038023E-01  1.30248557E+01
  7    7    4      Nb   41  --   1.52844031E+02  4.83592336E+01 -2.48741936E+00  1.35748039E+01
  8    8    4      Nb   41  --   1.52844031E+02  4.83592336E+01 -2.48741941E+00  1.35748039E+01
  9    9    5      Lu   71  --   1.60972005E+02  1.01254627E+02  1.13854879E+00  2.43951281E+01
  10   10   6      Lu   71  --   1.94547613E+02  7.48087462E+01  7.94269781E-01  2.49802766E+01
  11   11   7      Lu   71  --   1.17447699E+02  7.12713716E+01  1.82017829E+00  2.38090611E+01
  12   12   7      Lu   71  --   1.17447699E+02  7.12713716E+01  1.82017829E+00  2.38090611E+01
  13   13   8      Lu   71  --   1.87238199E+02  1.92438878E+02 -3.03639855E+00  2.48645950E+01
  14   14   5      Lu   71  --   1.60972005E+02  1.01254627E+02  1.13854884E+00  2.43951281E+01
  15   15   9      Lu   71  --   1.94307496E+02  6.15181101E+02 -3.10553606E+00  2.49709729E+01
  16   16   10     Lu   71  --   1.94374879E+02  7.60391139E+01 -2.47190048E+00  2.49770984E+01
  17   17   11     Lu   71  --   1.94280782E+02  7.90382750E+01 -7.85626874E-02  2.49746261E+01
  18   18   8      Lu   71  --   1.87238199E+02  1.92438878E+02 -3.03639962E+00  2.48645950E+01
  19   19   12     Lu   71  --   1.94366635E+02  7.28508717E+01  3.77781727E+00  2.49753887E+01
  20   20   13     Lu   71  --   1.94372769E+02  7.18423655E+01  6.24003407E-01  2.49770768E+01
  21   21   14     Lu   71  --   1.94485687E+02  7.11462564E+01  5.66753762E-01  2.49791186E+01
  22   22   15     Lu   71  --   1.95169192E+02  7.13628570E+01 -4.42394333E+00  2.49731743E+01
  23   23   16     Lu   71  --   1.94287038E+02  4.82156838E+02  2.41475973E+00  2.49761052E+01
  24   24   17     Lu   71  --   1.94373089E+02  2.23965306E+02  3.90442279E-01  2.49776856E+01
  25   25   18     Lu   71  --   1.94691912E+02  7.54986515E+01 -6.32754636E+00  2.49694345E+01
  26   26   17     Lu   71  --   1.94373089E+02  2.23965306E+02  3.90441795E-01  2.49776856E+01
  27   27   19     Lu   71  --   1.16524823E+02  7.03550662E+01  2.93352287E+00  2.37889592E+01
  28   28   20     Lu   71  --   1.88419311E+02  7.49391752E+01 -1.93606740E+00  2.48889952E+01
  29   29   19     Lu   71  --   1.16524823E+02  7.03550662E+01  2.93352337E+00  2.37889592E+01
  30   30   21     Lu   71  --   1.94288834E+02  1.92545266E+02 -1.20587300E+00  2.49707436E+01
  31   31   22     Lu   71  --   1.63457815E+02  3.49393194E+02  8.92422774E+00  2.44452787E+01
  32   32   21     Lu   71  --   1.94288834E+02  1.92545266E+02 -1.20587290E+00  2.49707436E+01
  33   33   20     Lu   71  --   1.88419311E+02  7.49391752E+01 -1.93606676E+00  2.48889952E+01
  34   34   11     Lu   71  --   1.94280782E+02  7.90382750E+01 -7.85631696E-02  2.49746261E+01
  35   35   16     Lu   71  --   1.94287038E+02  4.82156838E+02  2.41475973E+00  2.49761052E+01
  36   36   9      Lu   71  --   1.94307496E+02  6.15181101E+02 -3.10553751E+00  2.49709729E+01
  37   37   18     Lu   71  --   1.94691912E+02  7.54986515E+01 -6.32754772E+00  2.49694345E+01
  38   38   13     Lu   71  --   1.94372769E+02  7.18423655E+01  6.24003413E-01  2.49770768E+01
  39   39   12     Lu   71  --   1.94366635E+02  7.28508717E+01  3.77781808E+00  2.49753887E+01
  40   40   15     Lu   71  --   1.95169192E+02  7.13628570E+01 -4.42394412E+00  2.49731743E+01
  41   41   14     Lu   71  --   1.94485687E+02  7.11462564E+01  5.66754600E-01  2.49791186E+01
  42   42   10     Lu   71  --   1.94374879E+02  7.60391139E+01 -2.47190017E+00  2.49770984E+01
  43   43   6      Lu   71  --   1.94547613E+02  7.48087462E+01  7.94270506E-01  2.49802766E+01
  44   44   22     Lu   71  --   1.63457815E+02  3.49393194E+02  8.92422892E+00  2.44452787E+01
  45   45   23     Tl   81  --   2.14700101E+02  8.17352211E+01  8.51145948E+00  1.63195251E+01
  46   46   23     Tl   81  --   2.14700101E+02  8.17352211E+01  8.51146000E+00  1.63195251E+01
  47   47   24     Tl   81  --   2.14573454E+02  1.11700982E+02 -1.21524503E+00  1.63196086E+01
  48   48   24     Tl   81  --   2.14573454E+02  1.11700982E+02 -1.21524470E+00  1.63196086E+01
  49    --   --    ??   --  --   8.92887023E-01  1.67385787E-02 -3.72286220E-02  1.67384807E-02
  50    --   --    ??   --  --   8.92886911E-01  1.67385766E-02 -3.72286198E-02  1.67384786E-02
  51    --   --    ??   --  --   8.92886827E-01  1.67385751E-02 -3.72286186E-02  1.67384770E-02
  52    --   --    ??   --  --   8.92886760E-01  1.67385738E-02 -3.72286188E-02  1.67384758E-02
  53    --   --    ??   --  --   7.12977384E-01  1.28719200E-02 -8.70832377E-03  1.28752202E-02
  54    --   --    ??   --  --   7.12977384E-01  1.28719200E-02 -8.70832267E-03  1.28752202E-02
  55    --   --    ??   --  --   7.12977389E-01  1.28719201E-02 -8.70832236E-03  1.28752203E-02
  56    --   --    ??   --  --   7.12977389E-01  1.28719201E-02 -8.70832395E-03  1.28752203E-02
  57    --   --    ??   --  --   7.60481012E-01  1.37344004E-02 -2.31925527E-02  1.37347336E-02
  58    --   --    ??   --  --   7.60481010E-01  1.37344004E-02 -2.31925485E-02  1.37347336E-02
  59    --   --    ??   --  --   7.60481012E-01  1.37344004E-02 -2.31925481E-02  1.37347336E-02
  60    --   --    ??   --  --   7.60481009E-01  1.37344004E-02 -2.31925541E-02  1.37347336E-02
  61    --   --    ??   --  --   6.78285113E-01  1.22465101E-02 -4.65247009E-03  1.22442102E-02
  62    --   --    ??   --  --   6.78285112E-01  1.22465100E-02 -4.65247111E-03  1.22442102E-02
  63    --   --    ??   --  --   6.78285107E-01  1.22465100E-02 -4.65247031E-03  1.22442101E-02
  64    --   --    ??   --  --   6.78285108E-01  1.22465100E-02 -4.65247052E-03  1.22442102E-02
  65    --   --    ??   --  --   7.26825515E-01  1.31222787E-02  9.24911293E-04  1.31220168E-02
  66    --   --    ??   --  --   7.26825507E-01  1.31222786E-02  9.24913060E-04  1.31220166E-02
  67    --   --    ??   --  --   7.26825509E-01  1.31222786E-02  9.24913670E-04  1.31220166E-02
  68    --   --    ??   --  --   7.26825507E-01  1.31222786E-02  9.24912037E-04  1.31220166E-02
  69    --   --    ??   --  --   6.50545482E-01  1.17432456E-02  8.71586209E-03  1.17419065E-02
  70    --   --    ??   --  --   6.50545485E-01  1.17432456E-02  8.71586087E-03  1.17419066E-02
  71    --   --    ??   --  --   6.50545486E-01  1.17432456E-02  8.71586071E-03  1.17419066E-02
  72    --   --    ??   --  --   6.50545484E-01  1.17432456E-02  8.71586190E-03  1.17419066E-02
  73    --   --    ??   --  --   8.63851440E-01  1.54991992E-02  9.83940800E-04  1.55096874E-02
  74    --   --    ??   --  --   8.63851440E-01  1.54991992E-02  9.83940423E-04  1.55096874E-02
  75    --   --    ??   --  --   8.63851442E-01  1.54991992E-02  9.83938217E-04  1.55096875E-02
  76    --   --    ??   --  --   8.63851440E-01  1.54991992E-02  9.83939766E-04  1.55096874E-02
  77    --   --    ??   --  --   6.36797193E-01  1.14840061E-02  3.11625713E-02  1.14836230E-02
  78    --   --    ??   --  --   6.36797192E-01  1.14840061E-02  3.11625755E-02  1.14836230E-02
  79    --   --    ??   --  --   6.36797194E-01  1.14840061E-02  3.11625704E-02  1.14836230E-02
  80    --   --    ??   --  --   6.36797193E-01  1.14840061E-02  3.11625757E-02  1.14836230E-02
  81    --   --    ??   --  --   6.92162591E-01  1.24816627E-02  9.43236167E-04  1.24783940E-02
  82    --   --    ??   --  --   6.92162590E-01  1.24816627E-02  9.43239754E-04  1.24783940E-02
  83    --   --    ??   --  --   6.92162589E-01  1.24816627E-02  9.43236438E-04  1.24783940E-02
  84    --   --    ??   --  --   6.92162588E-01  1.24816626E-02  9.43239949E-04  1.24783939E-02
  85    --   --    ??   --  --   6.55654635E-01  1.18195000E-02 -4.52055093E-03  1.18210443E-02
  86    --   --    ??   --  --   6.55654636E-01  1.18195001E-02 -4.52054593E-03  1.18210443E-02
  87    --   --    ??   --  --   6.55654639E-01  1.18195001E-02 -4.52054570E-03  1.18210443E-02
  88    --   --    ??   --  --   6.55654639E-01  1.18195001E-02 -4.52055186E-03  1.18210443E-02
  89    --   --    ??   --  --   5.98620970E-01  1.07927974E-02  8.64753676E-03  1.07912986E-02
  90    --   --    ??   --  --   5.98620970E-01  1.07927974E-02  8.64753748E-03  1.07912986E-02
  91    --   --    ??   --  --   5.98620972E-01  1.07927974E-02  8.64753789E-03  1.07912987E-02
  92    --   --    ??   --  --   5.98620969E-01  1.07927974E-02  8.64753810E-03  1.07912986E-02
  93    --   --    ??   --  --   6.69145744E-01  1.20481178E-02  2.16188857E-03  1.20504970E-02
  94    --   --    ??   --  --   6.69145744E-01  1.20481179E-02  2.16188811E-03  1.20504970E-02
  95    --   --    ??   --  --   6.69145746E-01  1.20481179E-02  2.16188821E-03  1.20504971E-02
  96    --   --    ??   --  --   6.69145744E-01  1.20481179E-02  2.16188833E-03  1.20504970E-02
  97    --   --    ??   --  --   5.92066693E-01  1.06422965E-02  3.65527742E-03  1.06495209E-02
  98    --   --    ??   --  --   5.92066693E-01  1.06422965E-02  3.65527679E-03  1.06495209E-02
  99    --   --    ??   --  --   5.92066691E-01  1.06422964E-02  3.65527708E-03  1.06495209E-02
  100   --   --    ??   --  --   5.92066692E-01  1.06422964E-02  3.65527616E-03  1.06495209E-02
------------------------------------------------------------------------------------------------
  Sum                            8.55056494E+03  6.78975569E+03 -2.00835162E-09  1.06400007E+03
```

critic2 took 10.7 s, reading the grids included, with 16 threads (AMD EPYC).

The error bar is the size of the change in each element's mean. It covers the settings, but neither the functional nor the choice of how to divide space. The runs have the same k-points, so it doesn't cover those either.

| Element | First run (e) | Lighter settings (e) | ± |
| --- | --- | --- | --- |
| Lu | +0.258 | +0.228 | 0.030 |
| Nb | -0.285 | -0.284 | 0.001 |
| Tl | -1.317 | -1.320 | 0.003 |

Hirshfeld's rule divides space otherwise. It shares the density at each point among the atoms in proportion to their free, neutral densities, and usually gives smaller charges. Here it was applied to the smooth valence density of the first run.

```
* Integrated atomic properties
# Integrable properties 1 to 4
# Id   cp   ncp   Name  Z   mult     Volume            Pop             Lap          electrons
  1    1    1      Nb   41  --   1.34888060E+02  4.29618861E+01 -9.85187327E-02  1.30117533E+01
  2    2    1      Nb   41  --   1.34888060E+02  4.29618861E+01 -9.85187326E-02  1.30117533E+01
  3    3    2      Nb   41  --   1.25903053E+02  4.06090073E+01 -1.85231878E-02  1.30130701E+01
  4    4    3      Nb   41  --   1.26539274E+02  4.01283800E+01  1.57191206E-02  1.29885874E+01
  5    5    3      Nb   41  --   1.26539274E+02  4.01283800E+01  1.57191206E-02  1.29885874E+01
  6    6    2      Nb   41  --   1.25903053E+02  4.06090073E+01 -1.85231877E-02  1.30130701E+01
  7    7    4      Nb   41  --   1.33458686E+02  7.58621229E+01  5.42304595E-02  1.30285309E+01
  8    8    4      Nb   41  --   1.33458686E+02  7.58621229E+01  5.42304614E-02  1.30285309E+01
  9    9    5      Lu   71  --   1.85387477E+02  8.45714943E+01  7.28962124E-01  2.49341664E+01
  10   10   6      Lu   71  --   1.95729503E+02  7.64049371E+01  3.00424694E-01  2.50012558E+01
  11   11   7      Lu   71  --   1.64822672E+02  7.11379495E+01  7.88334771E-01  2.49486291E+01
  12   12   7      Lu   71  --   1.64822672E+02  7.11379495E+01  7.88334771E-01  2.49486291E+01
  13   13   8      Lu   71  --   1.95404530E+02  1.56213436E+02 -1.47020690E-01  2.50092637E+01
  14   14   5      Lu   71  --   1.85387477E+02  8.45714943E+01  7.28962125E-01  2.49341664E+01
  15   15   9      Lu   71  --   1.95906385E+02  7.02754907E+01  1.48293509E-02  2.50000011E+01
  16   16   10     Lu   71  --   1.95636956E+02  7.13933940E+01  2.88680166E-02  2.49998882E+01
  17   17   11     Lu   71  --   1.95641608E+02  1.28156141E+02  1.52110764E-02  2.49994742E+01
  18   18   8      Lu   71  --   1.95404530E+02  1.56213436E+02 -1.47020696E-01  2.50092637E+01
  19   19   12     Lu   71  --   1.95679797E+02  3.88657679E+02 -6.04172348E-01  2.49994112E+01
  20   20   13     Lu   71  --   1.95636926E+02  7.01239327E+01  4.38170521E-03  2.49999600E+01
  21   21   14     Lu   71  --   1.95727076E+02  1.99446762E+02 -1.98252378E-01  2.50011186E+01
  22   22   15     Lu   71  --   1.96264737E+02  7.26839306E+01  7.97404388E-02  2.49953433E+01
  23   23   16     Lu   71  --   1.95639240E+02  9.71815795E+01  2.62262502E-01  2.50002660E+01
  24   24   17     Lu   71  --   1.95636986E+02  7.24637827E+01  5.32803129E-02  2.50002228E+01
  25   25   18     Lu   71  --   1.96023754E+02  7.01971394E+01  3.16443612E-02  2.49958290E+01
  26   26   17     Lu   71  --   1.95636986E+02  7.24637827E+01  5.32803136E-02  2.50002228E+01
  27   27   19     Lu   71  --   1.63589389E+02  1.46499947E+02  1.58195231E+00  2.49324095E+01
  28   28   20     Lu   71  --   1.95188957E+02  9.34444045E+01  1.25435421E-01  2.50092448E+01
  29   29   19     Lu   71  --   1.63589389E+02  1.46499947E+02  1.58195230E+00  2.49324095E+01
  30   30   21     Lu   71  --   1.95892886E+02  7.26111761E+01  1.22104635E-01  2.49998838E+01
  31   31   22     Lu   71  --   1.85219815E+02  2.16727490E+02  1.38962213E+00  2.49349899E+01
  32   32   21     Lu   71  --   1.95892886E+02  7.26111761E+01  1.22104635E-01  2.49998838E+01
  33   33   20     Lu   71  --   1.95188957E+02  9.34444045E+01  1.25435421E-01  2.50092448E+01
  34   34   11     Lu   71  --   1.95641608E+02  1.28156141E+02  1.52110749E-02  2.49994742E+01
  35   35   16     Lu   71  --   1.95639240E+02  9.71815795E+01  2.62262498E-01  2.50002660E+01
  36   36   9      Lu   71  --   1.95906385E+02  7.02754907E+01  1.48293510E-02  2.50000011E+01
  37   37   18     Lu   71  --   1.96023754E+02  7.01971394E+01  3.16443610E-02  2.49958290E+01
  38   38   13     Lu   71  --   1.95636926E+02  7.01239327E+01  4.38170530E-03  2.49999600E+01
  39   39   12     Lu   71  --   1.95679797E+02  3.88657679E+02 -6.04172361E-01  2.49994112E+01
  40   40   15     Lu   71  --   1.96264737E+02  7.26839306E+01  7.97404385E-02  2.49953433E+01
  41   41   14     Lu   71  --   1.95727076E+02  1.99446762E+02 -1.98252370E-01  2.50011186E+01
  42   42   10     Lu   71  --   1.95636956E+02  7.13933940E+01  2.88680166E-02  2.49998882E+01
  43   43   6      Lu   71  --   1.95729503E+02  7.64049371E+01  3.00424693E-01  2.50012558E+01
  44   44   22     Lu   71  --   1.85219815E+02  2.16727490E+02  1.38962212E+00  2.49349899E+01
  45   45   23     Tl   81  --   1.57756001E+02  8.31949800E+01 -1.35216624E+00  1.50983316E+01
  46   46   23     Tl   81  --   1.57756001E+02  8.31949800E+01 -1.35216624E+00  1.50983316E+01
  47   47   24     Tl   81  --   1.57708697E+02  2.61258648E+03 -3.17835191E+00  1.50983821E+01
  48   48   24     Tl   81  --   1.57708697E+02  2.61258648E+03 -3.17835110E+00  1.50983821E+01
------------------------------------------------------------------------------------------------
  Sum                            8.55056494E+03  1.01070670E+04 -3.34618368E-06  1.06400003E+03
```

critic2 took 38.9 s, reading the grids included, with 16 threads (AMD EPYC).

| Element | Valence | Mean N | Hirshfeld charge (e) | Bader charge (e) |
| --- | --- | --- | --- | --- |
| Lu | 25 | 24.987 | +0.013 | +0.258 |
| Nb | 13 | 13.011 | -0.010 | -0.285 |
| Tl | 15 | 15.098 | -0.098 | -1.317 |

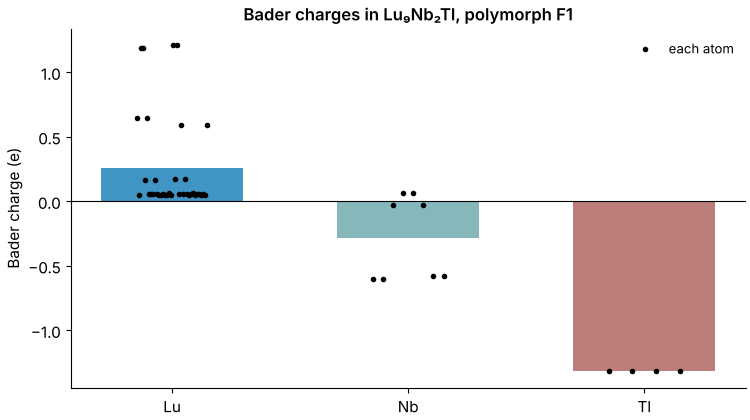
The Bader charge of each atom (dots) and each element's mean (bars).

Neighbours are pairs with no third atom in the sphere that they span, and within 1.2 times either atom's nearest distance, with each distance scaled by the two covalent radii. A contact with under a fifth of the density of the densest one between the same elements is left out, as is one whose line dips twice. Along each pair's straight line the density of all electrons was interpolated, and its least value found. That lies close to the bond critical point of an unbent bond. It is low where closed shells touch, and higher where electrons are shared. Its place divides the distance into two radii.

| Pair | Distance (Å) | In the cell | Least density (e/Å³) | First radius (Å) | Second radius (Å) |
| --- | --- | --- | --- | --- | --- |
| Nb4–Nb4 | 2.768 | 4 | 0.336 | 1.38 | 1.38 |
| Nb1–Nb2 | 2.832 | 8 | 0.297 | 1.42 | 1.42 |
| Nb3–Nb3 | 2.912 | 4 | 0.264 | 1.46 | 1.46 |
| Nb2–Nb3 | 2.914 | 8 | 0.267 | 1.46 | 1.46 |
| Nb1–Nb3 | 3.036 | 2 | 0.257 | 1.55 | 1.49 |
| Nb2–Nb3 | 3.188 | 2 | 0.213 | 1.59 | 1.59 |
| Nb3–Nb3 | 3.448 | 4 | 0.188 | 1.72 | 1.72 |
| Lu15–Nb4 | 3.118 | 8 | 0.179 | 1.47 | 1.65 |
| Lu3–Nb1 | 3.122 | 8 | 0.176 | 1.50 | 1.62 |
| Lu15–Nb4 | 3.255 | 2 | 0.177 | 1.53 | 1.73 |
| Lu3–Nb2 | 3.391 | 2 | 0.162 | 1.56 | 1.83 |
| Lu3–Tl1 | 3.201 | 8 | 0.148 | 1.47 | 1.73 |
| Lu18–Tl2 | 3.202 | 8 | 0.153 | 1.47 | 1.73 |
| Lu15–Tl2 | 3.204 | 8 | 0.148 | 1.47 | 1.73 |
| Lu1–Tl1 | 3.205 | 8 | 0.153 | 1.47 | 1.73 |
| Lu1–Lu4 | 3.445 | 8 | 0.121 | 1.72 | 1.72 |
| Lu16–Lu18 | 3.445 | 8 | 0.121 | 1.72 | 1.72 |
| Lu1–Lu1 | 3.448 | 4 | 0.115 | 1.72 | 1.72 |
| Lu2–Lu2 | 3.448 | 4 | 0.117 | 1.72 | 1.72 |
| Lu3–Lu3 | 3.448 | 4 | 0.126 | 1.72 | 1.72 |
| Lu4–Lu4 | 3.448 | 4 | 0.117 | 1.72 | 1.72 |
| Lu5–Lu5 | 3.448 | 4 | 0.116 | 1.72 | 1.72 |
| Lu6–Lu6 | 3.448 | 4 | 0.117 | 1.72 | 1.72 |
| Lu6–Lu9 | 3.448 | 8 | 0.117 | 1.72 | 1.72 |
| Lu7–Lu7 | 3.448 | 4 | 0.117 | 1.72 | 1.72 |
| Lu8–Lu8 | 3.448 | 4 | 0.117 | 1.72 | 1.72 |
| Lu9–Lu9 | 3.448 | 4 | 0.117 | 1.72 | 1.72 |
| Lu10–Lu7 | 3.448 | 8 | 0.117 | 1.72 | 1.72 |
| Lu10–Lu10 | 3.448 | 4 | 0.117 | 1.72 | 1.72 |
| Lu11–Lu11 | 3.448 | 4 | 0.116 | 1.72 | 1.72 |
| Lu12–Lu12 | 3.448 | 4 | 0.117 | 1.72 | 1.72 |
| Lu12–Lu8 | 3.448 | 8 | 0.117 | 1.72 | 1.72 |
| Lu12–Lu6 | 3.448 | 8 | 0.117 | 1.72 | 1.72 |
| Lu13–Lu9 | 3.448 | 8 | 0.117 | 1.72 | 1.72 |
| Lu13–Lu13 | 3.448 | 4 | 0.117 | 1.72 | 1.72 |
| Lu13–Lu7 | 3.448 | 8 | 0.117 | 1.72 | 1.72 |
| Lu14–Lu14 | 3.448 | 4 | 0.116 | 1.72 | 1.72 |
| Lu15–Lu15 | 3.448 | 4 | 0.121 | 1.72 | 1.72 |
| Lu16–Lu16 | 3.448 | 4 | 0.118 | 1.72 | 1.72 |
| Lu17–Lu17 | 3.448 | 4 | 0.116 | 1.72 | 1.72 |
| Lu18–Lu18 | 3.448 | 4 | 0.116 | 1.72 | 1.72 |
| Lu2–Lu8 | 3.449 | 8 | 0.117 | 1.72 | 1.72 |
| Lu2–Lu5 | 3.449 | 8 | 0.117 | 1.72 | 1.72 |
| Lu10–Lu17 | 3.450 | 8 | 0.117 | 1.73 | 1.73 |
| Lu14–Lu17 | 3.451 | 8 | 0.117 | 1.73 | 1.73 |
| Lu11–Lu5 | 3.452 | 8 | 0.117 | 1.73 | 1.73 |
| Lu14–Lu16 | 3.453 | 8 | 0.117 | 1.73 | 1.73 |
| Lu11–Lu4 | 3.457 | 8 | 0.116 | 1.73 | 1.73 |

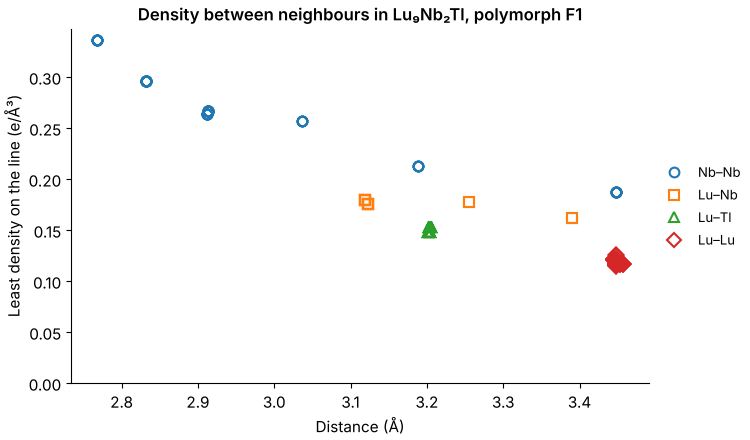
The least electron density on the straight line between each pair of neighbours, against their distance.

This is the density in e/Å³ along the densest contact of each pair of elements, against the share of the way from the first atom to the second.

| Share | Nb–Nb, 2.77 Å | Lu–Nb, 3.12 Å | Lu–Tl, 3.21 Å | Lu–Lu, 3.45 Å |
| --- | --- | --- | --- | --- |
| 0.15 | 9.77 | 14.6 | 13.1 | 10 |
| 0.20 | 5.16 | 5.14 | 4.65 | 3.5 |
| 0.25 | 2.84 | 2.04 | 1.81 | 1.26 |
| 0.30 | 1.45 | 0.818 | 0.709 | 0.483 |
| 0.35 | 0.768 | 0.373 | 0.315 | 0.226 |
| 0.40 | 0.477 | 0.222 | 0.183 | 0.152 |
| 0.45 | 0.366 | 0.182 | 0.153 | 0.13 |
| 0.50 | 0.336 | 0.183 | 0.165 | 0.126 |
| 0.55 | 0.366 | 0.208 | 0.207 | 0.13 |
| 0.60 | 0.477 | 0.273 | 0.293 | 0.152 |
| 0.65 | 0.768 | 0.432 | 0.476 | 0.226 |
| 0.70 | 1.45 | 0.844 | 0.914 | 0.483 |
| 0.75 | 2.84 | 1.85 | 2.12 | 1.26 |
| 0.80 | 5.16 | 3.9 | 5.67 | 3.5 |
| 0.85 | 9.77 | 7.24 | 15.1 | 10 |

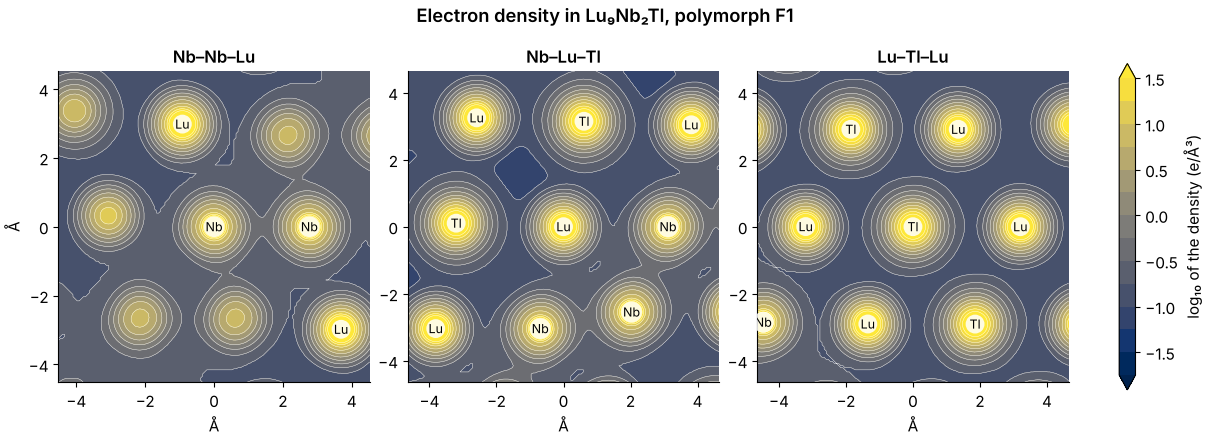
The density of all electrons in planes through Nb–Nb–Lu, Nb–Lu–Tl and Lu–Tl–Lu, with contours a quarter of a decade apart. Atoms within 0.35 Å of a plane are labelled.

The electron localisation function, ELF, is near 1 where electrons pair, 0.5 in a uniform gas, and near 0 between closed shells. It was found from the smooth valence orbitals on a grid of 24×24×640 points, so it is only qualitative near a nucleus, and means nothing inside the cores. These are its values along the same lines.

| Share | Nb–Nb | Lu–Nb | Lu–Tl | Lu–Lu |
| --- | --- | --- | --- | --- |
| 0.25 | 0.79 | 0.54 | 0.54 | 0.46 |
| 0.30 | 0.62 | 0.34 | 0.34 | 0.25 |
| 0.35 | 0.39 | 0.16 | 0.16 | 0.12 |
| 0.40 | 0.27 | 0.10 | 0.09 | 0.12 |
| 0.45 | 0.25 | 0.14 | 0.13 | 0.21 |
| 0.50 | 0.26 | 0.22 | 0.27 | 0.28 |
| 0.55 | 0.25 | 0.22 | 0.37 | 0.21 |
| 0.60 | 0.27 | 0.21 | 0.37 | 0.12 |
| 0.65 | 0.39 | 0.27 | 0.39 | 0.12 |
| 0.70 | 0.62 | 0.47 | 0.39 | 0.25 |
| 0.75 | 0.79 | 0.73 | 0.27 | 0.46 |

| Pair | Mean ELF where the density is least |
| --- | --- |
| Nb–Nb | 0.28 |
| Lu–Nb | 0.19 |
| Lu–Tl | 0.15 |
| Lu–Lu | 0.25 |

Its maxima above 0.6 that lie over 0.45 Å from every nucleus mark bonding pairs, lone pairs, or the closed outer shell of an anion or a cation. One this close to a heavy atom can lie inside its core. In a void with almost no density the function is unreliable. This is the highest beside each site.

| Nearest site | ELF | Fractional position | Distance (Å) | Next nearest | Its distance (Å) |
| --- | --- | --- | --- | --- | --- |
| Nb4 | 0.85 | 0.083 0.417 0.491 | 0.53 | Lu15 | 2.59 |
| Nb3 | 0.85 | 0.125 0.417 0.991 | 0.56 | Nb2 | 2.38 |
| Nb2 | 0.85 | 0.083 0.417 0.019 | 0.57 | Nb3 | 2.36 |
| Nb1 | 0.84 | 0.875 0.583 0.966 | 0.54 | Nb2 | 2.31 |
| Lu17 | 0.73 | 0.500 0.000 0.609 | 2.42 | Lu14 | 2.44 |
| Lu11 | 0.73 | 0.500 0.000 0.139 | 2.44 | Lu5 | 2.44 |
| Lu12 | 0.73 | 0.000 0.500 0.208 | 2.43 | Lu8 | 2.44 |
| Lu2 | 0.73 | 0.500 0.000 0.838 | 2.38 | Lu5 | 2.44 |
| Lu13 | 0.73 | 0.000 0.500 0.723 | 2.42 | Lu9 | 2.44 |
| Lu5 | 0.73 | 0.000 0.500 0.816 | 2.39 | Lu2 | 2.44 |
| Lu6 | 0.73 | 0.500 0.000 0.231 | 2.37 | Lu12 | 2.44 |
| Lu14 | 0.73 | 0.000 0.500 0.631 | 2.36 | Lu17 | 2.44 |
| Lu7 | 0.73 | 0.000 0.500 0.300 | 2.36 | Lu13 | 2.44 |
| Lu18 | 0.73 | 0.000 0.000 0.573 | 2.03 | Lu16 | 2.20 |
| Lu4 | 0.73 | 0.500 0.500 0.105 | 2.11 | Lu1 | 2.11 |
| Lu1 | 0.71 | 0.000 0.500 0.116 | 2.39 | Lu4 | 2.44 |
| Lu3 | 0.69 | 0.000 0.000 0.045 | 1.97 | Nb1 | 1.99 |
| Lu16 | 0.68 | 0.500 0.500 0.403 | 2.07 | Lu14 | 2.16 |
| Lu10 | 0.67 | 0.500 0.500 0.644 | 2.10 | Lu17 | 2.13 |
| Lu9 | 0.67 | 0.000 0.000 0.712 | 2.09 | Lu13 | 2.13 |
| Lu8 | 0.66 | 0.500 0.500 0.803 | 2.08 | Lu2 | 2.15 |
| Lu15 | 0.63 | 0.000 0.000 0.484 | 1.96 | Nb4 | 2.00 |

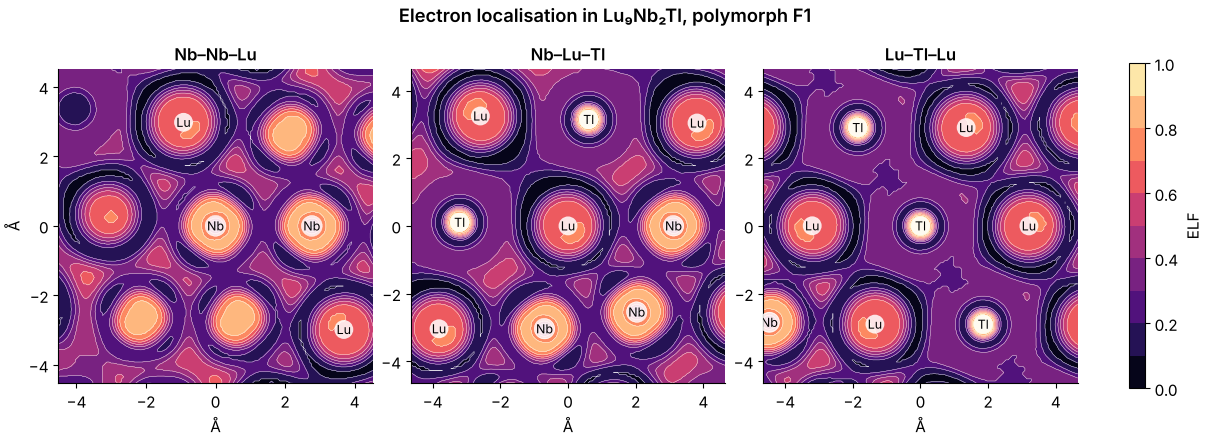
The electron localisation function of the valence electrons in planes through Nb–Nb–Lu, Nb–Lu–Tl and Lu–Tl–Lu. Atoms within 0.35 Å of a plane are labelled, and values inside their cores mean nothing. Any specks or ragged edges where the density is low are numerical noise.

VASP averages an electron's electrostatic energy in the smooth density over a small sphere round each nucleus. Between atoms of one element, a lower energy tends to bind the core electrons more tightly. It isn't a core level, which also feels exchange and correlation, and the true shape of the atom's own shells inside its sphere. So calculated core levels can split by more or less. These are VASP's values in eV, with the atoms in order of atomic number.

```
 average (electrostatic) potential at core
       1-110.8291       2-110.8291       3-110.7335       4-110.8691       5-110.8691
       6-110.7335       7-110.7140       8-110.7140       9 -40.2366      10 -39.9563
      11 -39.7491      12 -39.7491      13 -39.8924      14 -40.2366      15 -39.9756
      16 -39.9649      17 -39.9658      18 -39.8924      19 -39.9686      20 -39.9649
      21 -39.9537      22 -39.9958      23 -39.9627      24 -39.9626      25 -39.9886
      26 -39.9626      27 -39.8528      28 -39.8919      29 -39.8528      30 -39.9735
      31 -40.2485      32 -39.9735      33 -39.8919      34 -39.9658      35 -39.9627
      36 -39.9756      37 -39.9886      38 -39.9649      39 -39.9686      40 -39.9958
      41 -39.9537      42 -39.9649      43 -39.9563      44 -40.2485      45 -55.9325
      46 -55.9325      47 -55.9771      48 -55.9771
```

| Site | Energy at the core (eV) | Below the element's mean (eV) | Madelung potential of the Bader charges (V) |
| --- | --- | --- | --- |
| Lu1 | -40.237 | +0.26 | -19.23 |
| Lu2 | -39.956 | -0.02 | +11.78 |
| Lu3 | -39.749 | -0.22 | -40.16 |
| Lu4 | -39.892 | -0.08 | -2.31 |
| Lu5 | -39.976 | 0.00 | +8.47 |
| Lu6 | -39.965 | -0.01 | +17.68 |
| Lu7 | -39.966 | -0.01 | +18.01 |
| Lu8 | -39.969 | 0.00 | +14.36 |
| Lu9 | -39.965 | -0.01 | +18.41 |
| Lu10 | -39.954 | -0.02 | +16.88 |
| Lu11 | -39.996 | +0.02 | +4.44 |
| Lu12 | -39.963 | -0.01 | +16.35 |
| Lu13 | -39.963 | -0.01 | +18.54 |
| Lu14 | -39.989 | +0.02 | +12.27 |
| Lu15 | -39.853 | -0.12 | -25.33 |
| Lu16 | -39.892 | -0.08 | +6.73 |
| Lu17 | -39.974 | 0.00 | +14.99 |
| Lu18 | -40.248 | +0.28 | -8.24 |
| Nb1 | -110.829 | +0.04 | -32.01 |
| Nb2 | -110.734 | -0.05 | -41.07 |
| Nb3 | -110.869 | +0.08 | -42.50 |
| Nb4 | -110.714 | -0.07 | -14.74 |
| Tl1 | -55.932 | -0.02 | -15.85 |
| Tl2 | -55.977 | +0.02 | -3.14 |

The Madelung potentials are Ewald sums over point charges at the other nuclei. A higher one binds electrons more tightly, but it leaves out the atom's own charge and the shapes of its neighbours, so it need not follow small shifts. Their energy, E = ½ Σ qV, is -0.67 eV per atom with the Bader charges.

Maxima of the density away from the nuclei hold 0.036 electrons per atom, which are counted for no atom.

## Thermal expansion and heat capacity of polymorph F1

The phonons here are calculated in the learned interatomic potential that was used for the structure search.

A harmonic crystal doesn't expand. A real one does because its frequencies change with strain, so that straining it can lower the phonons' free energy at the cost of some elastic energy. Two routes are taken. The first expands to first order about the static structure, which gives every direction. The second finds the least of the free energy over several volumes, which also gives the bulk modulus against temperature, but it keeps the static shape of the cell at each volume. Neither includes the change of frequency that the phonons' own amplitudes bring.

Polymorph F1's values are those of ordering F1-1 (P4/nmm, 48 atoms) alone. It stands for 100% of the weight at 300 K, which is its own and that of any other orderings that weren't calculated and are assigned to it. It is periodic, so disorder among the sites isn't included.

### Polymorph F1

The ordering (P4/nmm, 48 atoms) was taken from DFT and relaxed again in the learned potential, since phonons need a structure at rest in the forces that are used. Its volume went from 26.397 to 26.397 Å³ per atom, a change of 0.0%, and the furthest that an atom moved within the cell was 0.006 Å. The conventional cell is then a = 3.448, b = 3.448 and c = 106.582 Å, with α = 90.0°, β = 90.0° and γ = 90.0°.

The force constants come from moving each of the 48 atoms of the primitive cell by ±0.02 Å along three axes, in a supercell of 3600 atoms whose shortest repeat is 31.8 Å. On a mesh of 22×22×2 wave vectors, which avoids Γ, the frequencies reach 6.43 THz and average 2.77 THz. The lowest is 0.17 THz, so none is imaginary.

The mesh's modes are spread as follows, per atom of the crystal. Each mode is divided among the elements by their shares of its kinetic energy.

| Frequency (THz) | All | Nb | Lu | Tl |
| --- | --- | --- | --- | --- |
| 0.00 to 0.21 | 0.0005 | 0.0000 | 0.0004 | 0.0001 |
| 0.21 to 0.43 | 0.0034 | 0.0003 | 0.0028 | 0.0003 |
| 0.43 to 0.64 | 0.0091 | 0.0006 | 0.0075 | 0.0010 |
| 0.64 to 0.86 | 0.0184 | 0.0011 | 0.0152 | 0.0021 |
| 0.86 to 1.07 | 0.0337 | 0.0018 | 0.0275 | 0.0044 |
| 1.07 to 1.29 | 0.0579 | 0.0029 | 0.0453 | 0.0098 |
| 1.29 to 1.50 | 0.1061 | 0.0042 | 0.0781 | 0.0238 |
| 1.50 to 1.72 | 0.1459 | 0.0052 | 0.1096 | 0.0310 |
| 1.72 to 1.93 | 0.2245 | 0.0114 | 0.1720 | 0.0412 |
| 1.93 to 2.14 | 0.2658 | 0.0135 | 0.2206 | 0.0317 |
| 2.14 to 2.36 | 0.2840 | 0.0140 | 0.2435 | 0.0266 |
| 2.36 to 2.57 | 0.2542 | 0.0133 | 0.2262 | 0.0148 |
| 2.57 to 2.79 | 0.2228 | 0.0121 | 0.2028 | 0.0079 |
| 2.79 to 3.00 | 0.2344 | 0.0132 | 0.2137 | 0.0074 |
| 3.00 to 3.22 | 0.3627 | 0.0194 | 0.3318 | 0.0116 |
| 3.22 to 3.43 | 0.2788 | 0.0196 | 0.2435 | 0.0157 |
| 3.43 to 3.65 | 0.0948 | 0.0268 | 0.0531 | 0.0148 |
| 3.65 to 3.86 | 0.0610 | 0.0345 | 0.0228 | 0.0037 |
| 3.86 to 4.08 | 0.0434 | 0.0296 | 0.0126 | 0.0012 |
| 4.08 to 4.29 | 0.0483 | 0.0350 | 0.0125 | 0.0007 |
| 4.29 to 4.50 | 0.0303 | 0.0262 | 0.0039 | 0.0001 |
| 4.50 to 4.72 | 0.0244 | 0.0231 | 0.0012 | 0.0000 |
| 4.72 to 4.93 | 0.0277 | 0.0269 | 0.0008 | 0.0000 |
| 4.93 to 5.15 | 0.0303 | 0.0295 | 0.0009 | 0.0000 |
| 5.15 to 5.36 | 0.0268 | 0.0262 | 0.0006 | 0.0000 |
| 5.36 to 5.58 | 0.0340 | 0.0334 | 0.0006 | 0.0000 |
| 5.58 to 5.79 | 0.0261 | 0.0258 | 0.0003 | 0.0000 |
| 5.79 to 6.01 | 0.0413 | 0.0411 | 0.0003 | 0.0000 |
| 6.01 to 6.22 | 0.0077 | 0.0077 | 0.0000 | 0.0000 |
| 6.22 to 6.43 | 0.0015 | 0.0015 | 0.0000 | 0.0000 |

#### Heat capacity and entropy

With x = hν/kT, a mode adds k·x²eˣ/(eˣ − 1)² to the heat capacity, k[x/(eˣ − 1) − ln(1 − e⁻ˣ)] to the entropy, and hν/2 + kT ln(1 − e⁻ˣ) to the free energy. These are averaged over the mesh, and given per atom. The mean square frequency is 8.72 THz², which corresponds to a Debye temperature of (h/k)·√(5⟨ν²⟩/3) = 183 K.

| T (K) | Free energy (meV) | Energy (meV) | Entropy (k) | Cv (k) | Cv (J/(g K)) |
| --- | --- | --- | --- | --- | --- |
| 0 | 17.15 | 17.15 | 0.0000 | 0.0000 | 0.0000 |
| 30 | 16.89 | 17.88 | 0.3818 | 0.9125 | 0.0463 |
| 40 | 16.42 | 18.88 | 0.7123 | 1.3905 | 0.0706 |
| 50 | 15.66 | 20.24 | 1.0640 | 1.7569 | 0.0892 |
| 75 | 12.45 | 24.69 | 1.8936 | 2.3028 | 0.1169 |
| 100 | 7.59 | 29.97 | 2.5965 | 2.5671 | 0.1304 |
| 125 | 1.35 | 35.66 | 3.1860 | 2.7087 | 0.1375 |
| 150 | −6.07 | 41.60 | 3.6878 | 2.7918 | 0.1418 |
| 200 | −23.80 | 53.84 | 4.5047 | 2.8794 | 0.1462 |
| 250 | −44.65 | 66.35 | 5.1522 | 2.9217 | 0.1484 |
| 300 | −68.04 | 78.99 | 5.6872 | 2.9452 | 0.1496 |
| 350 | −93.54 | 91.71 | 6.1423 | 2.9596 | 0.1503 |
| 400 | −120.88 | 104.49 | 6.5382 | 2.9689 | 0.1508 |
| 450 | −149.82 | 117.29 | 6.8883 | 2.9754 | 0.1511 |
| 500 | −180.19 | 130.12 | 7.2020 | 2.9800 | 0.1513 |
| 600 | −244.66 | 155.83 | 7.7459 | 2.9861 | 0.1516 |
| 700 | −313.45 | 181.58 | 8.2065 | 2.9898 | 0.1518 |
| 800 | −385.93 | 207.36 | 8.6059 | 2.9922 | 0.1519 |
| 900 | −461.63 | 233.15 | 8.9585 | 2.9938 | 0.1520 |
| 1000 | −540.21 | 258.95 | 9.2740 | 2.9950 | 0.1521 |

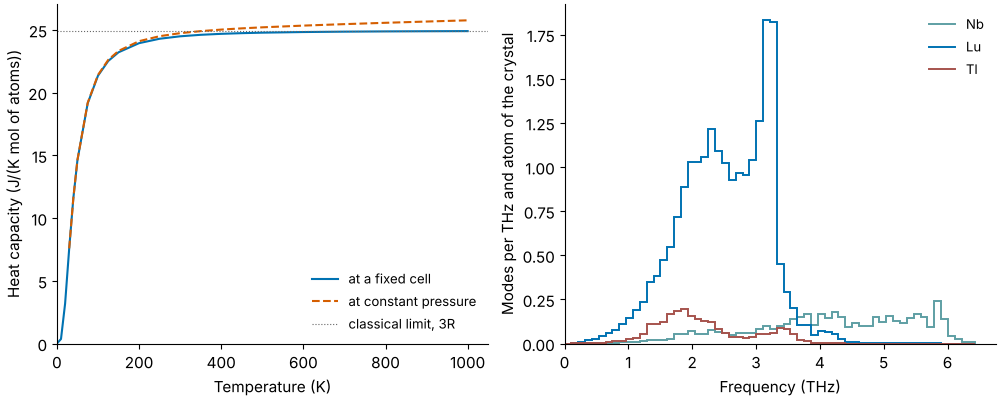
The lattice's heat capacity in F1 (left), and the density of the phonons from which it comes, divided among the elements by their shares of each mode's kinetic energy (right).

#### Stiffness

The cell was strained by ±0.6% in each of the six Voigt directions, with shears as engineering strains, and its atoms were relaxed each time. x, y and z are the Cartesian axes in which the conventional cell's unit vectors are a = (1.000, 0.000, 0.000), b = (0.000, 1.000, 0.000), c = (0.000, 0.000, 1.000). Stresses are in GPa, and positive in tension.

| Strain | xx | yy | zz | yz | xz | xy | Energy (meV/atom) | Largest shift (Å) |
| --- | --- | --- | --- | --- | --- | --- | --- | --- |
| +xx | 0.621 | 0.139 | 0.263 | 0.000 | 0.000 | 0.000 | 0.310 | 0.018 |
| −xx | −0.643 | −0.142 | −0.268 | 0.000 | 0.000 | 0.000 | 0.317 | 0.017 |
| +yy | 0.139 | 0.621 | 0.263 | 0.000 | 0.000 | 0.000 | 0.310 | 0.018 |
| −yy | −0.142 | −0.643 | −0.268 | 0.000 | 0.000 | 0.000 | 0.317 | 0.017 |
| +zz | 0.261 | 0.261 | 0.486 | 0.000 | 0.000 | 0.000 | 0.242 | 0.019 |
| −zz | −0.270 | −0.270 | −0.493 | 0.000 | 0.000 | 0.000 | 0.244 | 0.019 |
| +yz | −0.002 | 0.001 | −0.002 | 0.233 | 0.000 | 0.000 | 0.115 | 0.032 |
| −yz | −0.002 | 0.001 | −0.002 | −0.233 | 0.000 | 0.000 | 0.115 | 0.032 |
| +xz | 0.001 | −0.002 | −0.002 | 0.000 | 0.233 | 0.000 | 0.115 | 0.032 |
| −xz | 0.001 | −0.002 | −0.002 | 0.000 | −0.233 | 0.000 | 0.115 | 0.032 |
| +xy | 0.000 | 0.000 | −0.002 | 0.000 | 0.000 | 0.157 | 0.079 | 0.000 |
| −xy | 0.000 | 0.000 | −0.002 | 0.000 | 0.000 | −0.157 | 0.079 | 0.000 |

Each column of the stiffness is the difference between two such stresses over 0.012. So C₁₁ = (0.621 − (−0.643))/0.012 = 105.3 GPa. Making the matrix symmetric and giving it the relaxed structure's symmetry changes no entry by more than 0.1 GPa.

| C (GPa) | xx | yy | zz | yz | xz | xy |
| --- | --- | --- | --- | --- | --- | --- |
| xx | 105.3 | 23.4 | 44.2 | 0.0 | 0.0 | 0.0 |
| yy | 23.4 | 105.3 | 44.2 | 0.0 | 0.0 | 0.0 |
| zz | 44.2 | 44.2 | 81.6 | 0.0 | 0.0 | 0.0 |
| yz | 0.0 | 0.0 | 0.0 | 38.8 | 0.0 | 0.0 |
| xz | 0.0 | 0.0 | 0.0 | 0.0 | 38.8 | 0.0 |
| xy | 0.0 | 0.0 | 0.0 | 0.0 | 0.0 | 26.2 |

Its least eigenvalue is 26.2 GPa, so it resists every strain. Its inverse is the compliance S, and one over the sum of S's upper left nine entries is the static bulk modulus under even pressure, 57.3 GPa.

#### Grüneisen parameters

The force constants were calculated again in each of the twelve strained cells. A mode with eigenvector e and angular frequency ω then has γᵢ = −⟨e|∂D/∂εᵢ|e⟩/(2ω²) = −∂ln ω/∂εᵢ, where D is the dynamical matrix, and its volume parameter is the mean of γ along x, y and z. The optical modes at Γ are these. Each tensor is given the relaxed structure's symmetry, since a supercell can have less. Modes within 0.005 THz share their mean.

| Mode | THz | Mostly | γ xx | γ yy | γ zz | γ volume |
| --- | --- | --- | --- | --- | --- | --- |
| 4 | 0.18 | Lu 66% | 0.42 | 0.42 | 1.92 | 0.92 |
| 5 | 0.18 | Lu 72% | 0.42 | 0.42 | 1.92 | 0.92 |
| 6 | 0.18 | Lu 87% | 0.42 | 0.42 | 1.92 | 0.92 |
| 7 | 0.18 | Lu 92% | 0.42 | 0.42 | 1.92 | 0.92 |
| 8 | 0.25 | Lu 65% | 0.94 | 0.94 | 1.54 | 1.14 |
| 9 | 0.28 | Lu 98% | 1.28 | 1.28 | 1.68 | 1.41 |
| 10 | 0.35 | Lu 84% | 0.34 | 0.34 | 1.61 | 0.76 |
| 11 | 0.35 | Lu 83% | 0.34 | 0.34 | 1.61 | 0.76 |
| 12 | 0.38 | Lu 75% | 0.67 | 0.67 | 2.34 | 1.23 |
| 13 | 0.38 | Lu 75% | 0.67 | 0.67 | 2.34 | 1.23 |
| 14 | 0.50 | Lu 74% | 1.49 | 1.49 | 1.91 | 1.63 |
| 15 | 0.53 | Lu 84% | 0.56 | 0.56 | 2.05 | 1.05 |
| 16 | 0.53 | Lu 84% | 0.56 | 0.56 | 2.05 | 1.05 |
| 17 | 0.56 | Lu 93% | 1.19 | 1.19 | 1.48 | 1.29 |
| 18 | 0.59 | Lu 82% | 0.58 | 0.58 | 2.46 | 1.20 |
| 19 | 0.59 | Lu 82% | 0.58 | 0.58 | 2.46 | 1.20 |
| 20 | 0.71 | Lu 83% | 0.68 | 0.68 | 1.98 | 1.12 |
| 21 | 0.72 | Lu 83% | 0.68 | 0.68 | 1.98 | 1.12 |
| 22 | 0.78 | Lu 82% | 1.33 | 1.33 | 1.33 | 1.33 |
| 23 | 0.79 | Lu 81% | 0.62 | 0.62 | 2.20 | 1.15 |
| 24 | 0.79 | Lu 81% | 0.62 | 0.62 | 2.20 | 1.15 |
| 25 | 0.82 | Lu 85% | 0.99 | 0.99 | 1.63 | 1.20 |
| 26 | 0.90 | Lu 84% | 0.69 | 0.69 | 2.15 | 1.18 |
| 27 | 0.91 | Lu 83% | 0.69 | 0.69 | 2.15 | 1.18 |
| 28 | 0.97 | Lu 70% | 0.29 | 0.29 | 2.06 | 0.88 |
| 29 | 0.97 | Lu 70% | 0.29 | 0.29 | 2.06 | 0.88 |
| 30 | 1.05 | Lu 86% | 1.23 | 1.23 | 1.19 | 1.21 |
| 31 | 1.06 | Lu 79% | 1.20 | 1.20 | 1.50 | 1.30 |
| 32 | 1.10 | Lu 85% | 0.73 | 0.73 | 2.20 | 1.22 |
| 33 | 1.10 | Lu 85% | 0.73 | 0.73 | 2.20 | 1.22 |
| 34 | 1.12 | Lu 72% | 0.43 | 0.43 | 1.99 | 0.95 |
| 35 | 1.12 | Lu 72% | 0.43 | 0.43 | 1.99 | 0.95 |
| 36 | 1.29 | Lu 86% | 0.77 | 0.77 | 2.04 | 1.19 |
| 37 | 1.29 | Lu 86% | 0.77 | 0.77 | 2.04 | 1.19 |
| 38 | 1.29 | Lu 81% | 0.77 | 0.77 | 2.04 | 1.19 |
| 39 | 1.29 | Lu 81% | 0.77 | 0.77 | 2.04 | 1.19 |
| 40 | 1.29 | Lu 78% | 0.77 | 0.77 | 2.04 | 1.19 |
| 41 | 1.32 | Lu 83% | 1.12 | 1.12 | 1.52 | 1.25 |
| 42 | 1.46 | Lu 86% | 0.75 | 0.75 | 2.26 | 1.25 |
| 43 | 1.46 | Lu 86% | 0.75 | 0.75 | 2.26 | 1.25 |
| 44 | 1.47 | Lu 84% | 0.75 | 0.75 | 2.26 | 1.25 |
| 45 | 1.47 | Lu 84% | 0.75 | 0.75 | 2.26 | 1.25 |
| 46 | 1.54 | Lu 81% | 1.25 | 1.25 | 1.27 | 1.26 |
| 47 | 1.54 | Lu 77% | 1.25 | 1.25 | 1.27 | 1.26 |
| 48 | 1.63 | Lu 88% | 0.72 | 0.72 | 2.27 | 1.24 |
| 49 | 1.63 | Lu 87% | 0.72 | 0.72 | 2.27 | 1.24 |
| 50 | 1.64 | Lu 81% | 0.72 | 0.72 | 2.27 | 1.24 |
| 51 | 1.64 | Lu 81% | 0.72 | 0.72 | 2.27 | 1.24 |
| 52 | 1.75 | Lu 77% | 1.23 | 1.23 | 1.38 | 1.28 |
| 53 | 1.80 | Lu 81% | 0.81 | 0.81 | 2.09 | 1.24 |
| 54 | 1.80 | Lu 83% | 0.81 | 0.81 | 2.09 | 1.24 |
| 55 | 1.80 | Lu 80% | 0.81 | 0.81 | 2.09 | 1.24 |
| 56 | 1.80 | Lu 81% | 0.81 | 0.81 | 2.09 | 1.24 |
| 57 | 1.80 | Lu 77% | 0.81 | 0.81 | 2.09 | 1.24 |
| 58 | 1.95 | Lu 76% | 0.88 | 0.88 | 2.10 | 1.28 |
| 59 | 1.96 | Lu 73% | 0.88 | 0.88 | 2.10 | 1.28 |
| 60 | 1.96 | Lu 73% | 0.88 | 0.88 | 2.10 | 1.28 |
| 61 | 1.96 | Lu 72% | 0.88 | 0.88 | 2.10 | 1.28 |
| 62 | 1.96 | Lu 73% | 0.88 | 0.88 | 2.10 | 1.28 |
| 63 | 2.05 | Lu 89% | 1.25 | 1.25 | 1.49 | 1.33 |
| 64 | 2.10 | Lu 59% | 0.74 | 0.74 | 2.29 | 1.26 |
| 65 | 2.10 | Lu 59% | 0.74 | 0.74 | 2.29 | 1.26 |
| 66 | 2.11 | Lu 84% | 0.80 | 0.80 | 2.31 | 1.30 |
| 67 | 2.11 | Lu 84% | 0.80 | 0.80 | 2.31 | 1.30 |
| 68 | 2.15 | Lu 77% | 1.33 | 1.33 | 1.38 | 1.35 |
| 69 | 2.21 | Lu 58% | 0.79 | 0.79 | 2.48 | 1.35 |
| 70 | 2.21 | Lu 58% | 0.79 | 0.79 | 2.48 | 1.35 |
| 71 | 2.26 | Lu 90% | 1.26 | 1.26 | 1.46 | 1.32 |
| 72 | 2.28 | Lu 92% | 0.81 | 0.81 | 2.17 | 1.26 |
| 73 | 2.28 | Lu 92% | 0.81 | 0.81 | 2.17 | 1.26 |
| 74 | 2.34 | Lu 80% | 1.06 | 1.06 | 2.07 | 1.40 |
| 75 | 2.34 | Lu 77% | 1.06 | 1.06 | 2.07 | 1.40 |
| 76 | 2.35 | Lu 77% | 1.06 | 1.06 | 2.07 | 1.40 |
| 77 | 2.43 | Lu 78% | 0.83 | 0.83 | 2.16 | 1.27 |
| 78 | 2.43 | Lu 78% | 0.83 | 0.83 | 2.16 | 1.27 |
| 79 | 2.44 | Lu 87% | 1.20 | 1.20 | 1.50 | 1.30 |
| 80 | 2.51 | Lu 90% | 0.85 | 0.85 | 2.29 | 1.33 |
| 81 | 2.52 | Lu 90% | 0.85 | 0.85 | 2.29 | 1.33 |
| 82 | 2.53 | Lu 81% | 1.06 | 1.06 | 1.98 | 1.36 |
| 83 | 2.53 | Lu 80% | 1.06 | 1.06 | 1.98 | 1.36 |
| 84 | 2.53 | Lu 84% | 1.06 | 1.06 | 1.98 | 1.36 |
| 85 | 2.58 | Lu 81% | 1.27 | 1.27 | 1.44 | 1.33 |
| 86 | 2.66 | Lu 70% | 0.49 | 0.49 | 1.90 | 0.96 |
| 87 | 2.66 | Lu 70% | 0.49 | 0.49 | 1.90 | 0.96 |
| 88 | 2.69 | Lu 95% | 1.03 | 1.03 | 2.03 | 1.37 |
| 89 | 2.69 | Lu 95% | 1.03 | 1.03 | 2.03 | 1.37 |
| 90 | 2.69 | Lu 86% | 1.03 | 1.03 | 2.03 | 1.37 |
| 91 | 2.71 | Lu 82% | 0.93 | 0.93 | 1.89 | 1.25 |
| 92 | 2.71 | Lu 77% | 0.93 | 0.93 | 1.89 | 1.25 |
| 93 | 2.71 | Lu 77% | 0.93 | 0.93 | 1.89 | 1.25 |
| 94 | 2.83 | Lu 89% | 1.61 | 1.61 | 1.57 | 1.60 |
| 95 | 2.84 | Lu 97% | 0.93 | 0.93 | 2.14 | 1.34 |
| 96 | 2.84 | Lu 95% | 0.93 | 0.93 | 2.14 | 1.34 |
| 97 | 2.84 | Lu 89% | 0.93 | 0.93 | 2.14 | 1.34 |
| 98 | 2.84 | Lu 95% | 0.93 | 0.93 | 2.14 | 1.34 |
| 99 | 2.84 | Lu 95% | 0.93 | 0.93 | 2.14 | 1.34 |
| 100 | 2.95 | Lu 98% | 1.06 | 1.06 | 2.12 | 1.41 |
| 101 | 2.95 | Lu 98% | 1.06 | 1.06 | 2.12 | 1.41 |
| 102 | 2.95 | Lu 98% | 1.06 | 1.06 | 2.12 | 1.41 |
| 103 | 2.95 | Lu 98% | 1.06 | 1.06 | 2.12 | 1.41 |
| 104 | 2.96 | Lu 92% | 1.06 | 1.06 | 2.12 | 1.41 |
| 105 | 2.96 | Lu 91% | 1.06 | 1.06 | 2.12 | 1.41 |
| 106 | 3.03 | Lu 99% | 0.77 | 0.77 | 2.30 | 1.28 |
| 107 | 3.03 | Lu 99% | 0.77 | 0.77 | 2.30 | 1.28 |
| 108 | 3.03 | Lu 99% | 0.77 | 0.77 | 2.30 | 1.28 |
| 109 | 3.03 | Lu 99% | 0.77 | 0.77 | 2.30 | 1.28 |
| 110 | 3.07 | Lu 95% | 1.03 | 1.03 | 2.14 | 1.40 |
| 111 | 3.07 | Lu 94% | 1.03 | 1.03 | 2.14 | 1.40 |
| 112 | 3.08 | Lu 100% | 1.03 | 1.03 | 2.14 | 1.40 |
| 113 | 3.08 | Lu 100% | 1.03 | 1.03 | 2.14 | 1.40 |
| 114 | 3.08 | Lu 100% | 1.03 | 1.03 | 2.14 | 1.40 |
| 115 | 3.08 | Lu 100% | 1.03 | 1.03 | 2.14 | 1.40 |
| 116 | 3.17 | Lu 97% | 1.53 | 1.53 | 1.98 | 1.68 |
| 117 | 3.17 | Lu 96% | 1.53 | 1.53 | 1.98 | 1.68 |
| 118 | 3.23 | Lu 48% | 0.97 | 0.97 | 1.01 | 0.99 |
| 119 | 3.23 | Lu 48% | 0.97 | 0.97 | 1.01 | 0.99 |
| 120 | 3.25 | Lu 98% | 1.43 | 1.43 | 2.14 | 1.67 |
| 121 | 3.26 | Lu 97% | 1.44 | 1.44 | 2.23 | 1.70 |
| 122 | 3.27 | Nb 59% | 0.49 | 0.49 | 1.19 | 0.72 |
| 123 | 3.27 | Nb 59% | 0.49 | 0.49 | 1.19 | 0.72 |
| 124 | 3.30 | Lu 99% | 1.29 | 1.29 | 2.23 | 1.60 |
| 125 | 3.31 | Lu 96% | 1.28 | 1.28 | 2.28 | 1.61 |
| 126 | 3.35 | Lu 90% | 1.50 | 1.50 | 2.23 | 1.74 |
| 127 | 3.35 | Lu 91% | 1.50 | 1.50 | 2.23 | 1.74 |
| 128 | 3.47 | Lu 75% | 1.29 | 1.29 | 1.82 | 1.46 |
| 129 | 3.48 | Lu 64% | 0.82 | 0.82 | 1.86 | 1.17 |
| 130 | 4.20 | Nb 62% | 0.03 | 0.03 | 1.68 | 0.58 |
| 131 | 4.22 | Nb 89% | 0.02 | 0.02 | 0.99 | 0.34 |
| 132 | 4.23 | Nb 89% | 0.02 | 0.02 | 0.99 | 0.34 |
| 133 | 4.38 | Nb 50% | 0.50 | 0.50 | 1.64 | 0.88 |
| 134 | 5.41 | Nb 95% | 0.41 | 0.41 | 1.00 | 0.61 |
| 135 | 5.52 | Nb 98% | 0.84 | 0.84 | 0.62 | 0.77 |
| 136 | 5.52 | Nb 98% | 0.84 | 0.84 | 0.62 | 0.77 |
| 137 | 5.53 | Nb 94% | 0.35 | 0.35 | 0.84 | 0.52 |
| 138 | 5.53 | Nb 94% | 0.35 | 0.35 | 0.84 | 0.52 |
| 139 | 5.59 | Nb 100% | 1.38 | 1.38 | 0.48 | 1.08 |
| 140 | 5.95 | Nb 100% | 0.04 | 0.04 | 0.93 | 0.34 |
| 141 | 6.12 | Nb 99% | −0.31 | −0.31 | 1.07 | 0.15 |
| 142 | 6.23 | Nb 100% | 0.88 | 0.88 | 0.72 | 0.82 |
| 143 | 6.23 | Nb 100% | 0.88 | 0.88 | 0.72 | 0.82 |
| 144 | 6.45 | Nb 100% | 0.42 | 0.42 | 0.59 | 0.48 |

Over the whole mesh, with the branches numbered by frequency at each wave vector:

| Branch | Range (THz) | Mean γ | Its standard deviation | Heat capacity at 300 K (k) | Mostly |
| --- | --- | --- | --- | --- | --- |
| 1 | 0.17 to 1.83 | 0.80 | 0.19 | 0.996 | Lu 49% |
| 2 | 0.17 to 1.84 | 0.81 | 0.18 | 0.996 | Lu 51% |
| 3 | 0.19 to 1.96 | 0.88 | 0.18 | 0.996 | Lu 52% |
| 4 | 0.22 to 1.98 | 0.89 | 0.17 | 0.995 | Lu 55% |
| 5 | 0.23 to 2.04 | 0.90 | 0.19 | 0.995 | Lu 51% |
| 6 | 0.28 to 2.04 | 0.90 | 0.19 | 0.995 | Lu 53% |
| 7 | 0.29 to 2.09 | 0.97 | 0.21 | 0.994 | Lu 56% |
| 8 | 0.29 to 2.09 | 0.96 | 0.19 | 0.994 | Lu 57% |
| 9 | 0.36 to 2.18 | 1.00 | 0.24 | 0.994 | Lu 61% |
| 10 | 0.37 to 2.18 | 0.98 | 0.25 | 0.994 | Lu 60% |
| 11 | 0.38 to 2.24 | 1.01 | 0.25 | 0.994 | Lu 63% |
| 12 | 0.44 to 2.24 | 0.98 | 0.26 | 0.994 | Lu 63% |
| 13 | 0.46 to 2.33 | 0.92 | 0.23 | 0.994 | Lu 73% |
| 14 | 0.47 to 2.33 | 0.91 | 0.24 | 0.994 | Lu 73% |
| 15 | 0.54 to 2.34 | 0.88 | 0.19 | 0.993 | Lu 81% |
| 16 | 0.56 to 2.34 | 0.89 | 0.18 | 0.993 | Lu 81% |
| 17 | 0.60 to 2.37 | 0.89 | 0.17 | 0.993 | Lu 82% |
| 18 | 0.63 to 2.37 | 0.90 | 0.15 | 0.993 | Lu 83% |
| 19 | 0.66 to 2.39 | 0.89 | 0.19 | 0.993 | Lu 81% |
| 20 | 0.71 to 2.39 | 0.90 | 0.20 | 0.993 | Lu 81% |
| 21 | 0.72 to 2.43 | 0.88 | 0.14 | 0.993 | Lu 89% |
| 22 | 0.77 to 2.43 | 0.90 | 0.17 | 0.993 | Lu 89% |
| 23 | 0.82 to 2.44 | 0.85 | 0.21 | 0.993 | Lu 88% |
| 24 | 0.83 to 2.44 | 0.85 | 0.21 | 0.993 | Lu 88% |
| 25 | 0.85 to 2.52 | 0.87 | 0.21 | 0.993 | Lu 90% |
| 26 | 0.90 to 2.52 | 0.86 | 0.22 | 0.993 | Lu 90% |
| 27 | 0.94 to 2.53 | 0.88 | 0.20 | 0.992 | Lu 91% |
| 28 | 0.97 to 2.53 | 0.88 | 0.22 | 0.992 | Lu 91% |
| 29 | 1.00 to 2.64 | 0.89 | 0.20 | 0.992 | Lu 90% |
| 30 | 1.04 to 2.64 | 0.88 | 0.20 | 0.992 | Lu 90% |
| 31 | 1.06 to 2.65 | 0.91 | 0.20 | 0.992 | Lu 91% |
| 32 | 1.08 to 2.65 | 0.92 | 0.21 | 0.992 | Lu 91% |
| 33 | 1.13 to 2.77 | 0.91 | 0.17 | 0.992 | Lu 90% |
| 34 | 1.16 to 2.77 | 0.93 | 0.18 | 0.991 | Lu 90% |
| 35 | 1.18 to 2.78 | 0.95 | 0.16 | 0.991 | Lu 90% |
| 36 | 1.23 to 2.78 | 0.96 | 0.19 | 0.991 | Lu 90% |
| 37 | 1.27 to 2.83 | 0.95 | 0.17 | 0.991 | Lu 92% |
| 38 | 1.30 to 2.83 | 0.96 | 0.15 | 0.991 | Lu 91% |
| 39 | 1.31 to 2.86 | 0.94 | 0.18 | 0.991 | Lu 91% |
| 40 | 1.33 to 2.86 | 0.95 | 0.17 | 0.991 | Lu 91% |
| 41 | 1.39 to 2.91 | 0.95 | 0.20 | 0.990 | Lu 92% |
| 42 | 1.43 to 2.91 | 0.95 | 0.21 | 0.990 | Lu 92% |
| 43 | 1.44 to 2.93 | 0.99 | 0.19 | 0.990 | Lu 92% |
| 44 | 1.49 to 2.93 | 1.00 | 0.19 | 0.990 | Lu 92% |
| 45 | 1.51 to 3.00 | 0.94 | 0.17 | 0.990 | Lu 92% |
| 46 | 1.53 to 3.00 | 0.95 | 0.17 | 0.990 | Lu 92% |
| 47 | 1.58 to 3.02 | 0.95 | 0.19 | 0.990 | Lu 92% |
| 48 | 1.61 to 3.02 | 0.94 | 0.19 | 0.990 | Lu 92% |
| 49 | 1.63 to 3.05 | 0.94 | 0.19 | 0.989 | Lu 92% |
| 50 | 1.67 to 3.06 | 0.96 | 0.19 | 0.989 | Lu 93% |
| 51 | 1.68 to 3.06 | 0.99 | 0.19 | 0.989 | Lu 93% |
| 52 | 1.74 to 3.06 | 0.99 | 0.18 | 0.989 | Lu 92% |
| 53 | 1.77 to 3.06 | 0.99 | 0.18 | 0.989 | Lu 92% |
| 54 | 1.77 to 3.06 | 1.01 | 0.17 | 0.989 | Lu 92% |
| 55 | 1.81 to 3.06 | 1.04 | 0.17 | 0.989 | Lu 92% |
| 56 | 1.84 to 3.06 | 1.06 | 0.19 | 0.989 | Lu 91% |
| 57 | 1.87 to 3.06 | 1.08 | 0.18 | 0.988 | Lu 90% |
| 58 | 1.90 to 3.06 | 1.04 | 0.14 | 0.988 | Lu 90% |
| 59 | 1.93 to 3.06 | 1.07 | 0.16 | 0.988 | Lu 89% |
| 60 | 1.97 to 3.07 | 1.09 | 0.16 | 0.988 | Lu 89% |
| 61 | 1.98 to 3.07 | 1.15 | 0.15 | 0.988 | Lu 88% |
| 62 | 2.00 to 3.07 | 1.15 | 0.15 | 0.988 | Lu 88% |
| 63 | 2.05 to 3.07 | 1.17 | 0.14 | 0.987 | Lu 90% |
| 64 | 2.07 to 3.07 | 1.19 | 0.14 | 0.987 | Lu 90% |
| 65 | 2.09 to 3.07 | 1.16 | 0.15 | 0.987 | Lu 88% |
| 66 | 2.12 to 3.07 | 1.16 | 0.13 | 0.987 | Lu 87% |
| 67 | 2.15 to 3.07 | 1.20 | 0.16 | 0.987 | Lu 89% |
| 68 | 2.17 to 3.07 | 1.18 | 0.17 | 0.987 | Lu 87% |
| 69 | 2.19 to 3.08 | 1.20 | 0.14 | 0.986 | Lu 88% |
| 70 | 2.20 to 3.08 | 1.21 | 0.14 | 0.986 | Lu 90% |
| 71 | 2.26 to 3.08 | 1.22 | 0.15 | 0.986 | Lu 88% |
| 72 | 2.29 to 3.08 | 1.22 | 0.17 | 0.986 | Lu 88% |
| 73 | 2.30 to 3.08 | 1.26 | 0.10 | 0.986 | Lu 89% |
| 74 | 2.32 to 3.08 | 1.26 | 0.12 | 0.985 | Lu 88% |
| 75 | 2.34 to 3.08 | 1.28 | 0.12 | 0.985 | Lu 88% |
| 76 | 2.36 to 3.08 | 1.30 | 0.09 | 0.985 | Lu 90% |
| 77 | 2.41 to 3.09 | 1.31 | 0.12 | 0.985 | Lu 89% |
| 78 | 2.43 to 3.09 | 1.34 | 0.09 | 0.984 | Lu 92% |
| 79 | 2.44 to 3.10 | 1.36 | 0.12 | 0.984 | Lu 92% |
| 80 | 2.49 to 3.10 | 1.35 | 0.12 | 0.984 | Lu 89% |
| 81 | 2.50 to 3.14 | 1.28 | 0.16 | 0.983 | Lu 78% |
| 82 | 2.52 to 3.15 | 1.28 | 0.16 | 0.983 | Lu 78% |
| 83 | 2.54 to 3.20 | 1.37 | 0.15 | 0.983 | Lu 88% |
| 84 | 2.54 to 3.21 | 1.38 | 0.13 | 0.982 | Lu 90% |
| 85 | 2.60 to 3.22 | 1.40 | 0.14 | 0.982 | Lu 90% |
| 86 | 2.62 to 3.22 | 1.38 | 0.12 | 0.982 | Lu 90% |
| 87 | 2.65 to 3.22 | 1.36 | 0.15 | 0.982 | Lu 87% |
| 88 | 2.66 to 3.22 | 1.42 | 0.11 | 0.982 | Lu 93% |
| 89 | 2.66 to 3.23 | 1.42 | 0.14 | 0.981 | Lu 90% |
| 90 | 2.68 to 3.23 | 1.42 | 0.15 | 0.981 | Lu 89% |
| 91 | 2.71 to 3.24 | 1.40 | 0.15 | 0.981 | Lu 88% |
| 92 | 2.71 to 3.24 | 1.43 | 0.14 | 0.981 | Lu 89% |
| 93 | 2.74 to 3.25 | 1.44 | 0.19 | 0.981 | Lu 90% |
| 94 | 2.77 to 3.25 | 1.45 | 0.13 | 0.981 | Lu 91% |
| 95 | 2.77 to 3.25 | 1.46 | 0.12 | 0.980 | Lu 92% |
| 96 | 2.79 to 3.25 | 1.46 | 0.13 | 0.980 | Lu 90% |
| 97 | 2.81 to 3.26 | 1.49 | 0.12 | 0.980 | Lu 92% |
| 98 | 2.84 to 3.26 | 1.50 | 0.11 | 0.980 | Lu 93% |
| 99 | 2.85 to 3.26 | 1.51 | 0.11 | 0.980 | Lu 93% |
| 100 | 2.85 to 3.26 | 1.50 | 0.13 | 0.980 | Lu 93% |
| 101 | 2.87 to 3.27 | 1.51 | 0.15 | 0.979 | Lu 92% |
| 102 | 2.89 to 3.27 | 1.53 | 0.11 | 0.979 | Lu 93% |
| 103 | 2.89 to 3.29 | 1.54 | 0.11 | 0.979 | Lu 93% |
| 104 | 2.92 to 3.29 | 1.54 | 0.12 | 0.979 | Lu 94% |
| 105 | 2.93 to 3.29 | 1.55 | 0.10 | 0.979 | Lu 92% |
| 106 | 2.95 to 3.30 | 1.55 | 0.11 | 0.979 | Lu 93% |
| 107 | 2.96 to 3.33 | 1.54 | 0.16 | 0.979 | Lu 92% |
| 108 | 3.00 to 3.33 | 1.59 | 0.11 | 0.979 | Lu 95% |
| 109 | 3.01 to 3.34 | 1.60 | 0.11 | 0.978 | Lu 95% |
| 110 | 3.01 to 3.34 | 1.57 | 0.16 | 0.978 | Lu 92% |
| 111 | 3.03 to 3.37 | 1.61 | 0.11 | 0.978 | Lu 94% |
| 112 | 3.06 to 3.37 | 1.58 | 0.18 | 0.978 | Lu 92% |
| 113 | 3.06 to 3.44 | 1.52 | 0.26 | 0.978 | Lu 85% |
| 114 | 3.08 to 3.44 | 1.51 | 0.23 | 0.977 | Lu 82% |
| 115 | 3.10 to 3.46 | 1.54 | 0.25 | 0.977 | Lu 84% |
| 116 | 3.17 to 3.47 | 1.50 | 0.28 | 0.977 | Lu 81% |
| 117 | 3.18 to 3.49 | 1.52 | 0.15 | 0.977 | Lu 81% |
| 118 | 3.18 to 3.56 | 1.48 | 0.19 | 0.976 | Lu 77% |
| 119 | 3.20 to 3.67 | 1.45 | 0.21 | 0.976 | Lu 77% |
| 120 | 3.22 to 3.67 | 1.41 | 0.27 | 0.976 | Lu 73% |
| 121 | 3.25 to 3.83 | 1.38 | 0.22 | 0.975 | Lu 67% |
| 122 | 3.27 to 3.84 | 1.29 | 0.26 | 0.975 | Lu 62% |
| 123 | 3.27 to 3.84 | 1.21 | 0.30 | 0.974 | Lu 53% |
| 124 | 3.30 to 3.84 | 1.24 | 0.24 | 0.974 | Lu 55% |
| 125 | 3.31 to 3.85 | 1.09 | 0.26 | 0.973 | Nb 47% |
| 126 | 3.34 to 3.90 | 1.05 | 0.30 | 0.972 | Nb 56% |
| 127 | 3.35 to 4.12 | 1.05 | 0.18 | 0.970 | Nb 56% |
| 128 | 3.48 to 4.13 | 1.01 | 0.17 | 0.969 | Nb 59% |
| 129 | 3.48 to 4.34 | 0.99 | 0.19 | 0.967 | Nb 64% |
| 130 | 3.93 to 4.39 | 0.87 | 0.26 | 0.965 | Nb 74% |
| 131 | 4.00 to 4.63 | 0.88 | 0.25 | 0.964 | Nb 74% |
| 132 | 4.06 to 4.66 | 0.82 | 0.24 | 0.963 | Nb 79% |
| 133 | 4.10 to 4.66 | 0.66 | 0.24 | 0.960 | Nb 86% |
| 134 | 4.17 to 5.41 | 0.64 | 0.23 | 0.956 | Nb 94% |
| 135 | 4.36 to 5.50 | 0.56 | 0.18 | 0.953 | Nb 92% |
| 136 | 4.42 to 5.52 | 0.67 | 0.20 | 0.951 | Nb 95% |
| 137 | 4.72 to 5.53 | 0.82 | 0.21 | 0.947 | Nb 97% |
| 138 | 4.86 to 5.56 | 0.82 | 0.19 | 0.945 | Nb 98% |
| 139 | 4.98 to 5.64 | 0.78 | 0.21 | 0.943 | Nb 98% |
| 140 | 5.06 to 5.93 | 0.70 | 0.25 | 0.940 | Nb 98% |
| 141 | 5.21 to 6.11 | 0.72 | 0.18 | 0.936 | Nb 99% |
| 142 | 5.26 to 6.21 | 0.72 | 0.16 | 0.931 | Nb 99% |
| 143 | 5.58 to 6.22 | 0.80 | 0.08 | 0.929 | Nb 100% |
| 144 | 5.60 to 6.43 | 0.74 | 0.10 | 0.928 | Nb 99% |

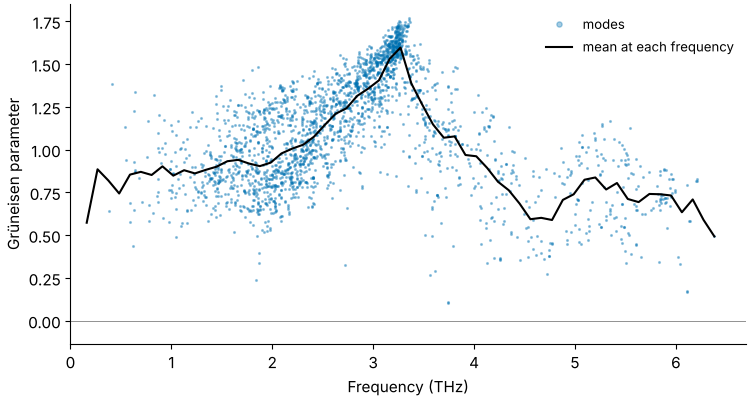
The volume Grüneisen parameters of 2,500 modes of F1 picked at random from the mesh, of which 0 lie outside the plot. A positive one softens as the crystal swells. Modes with a negative one hold 0.0% of the heat capacity at 300 K.

#### Expansion to first order

Warming at a fixed cell builds up a thermal pressure, positive in compression, whose slope with temperature is Σ c·γᵢ/V over the modes, where c is a mode's heat capacity. Letting the cell yield turns that into α = S·Σ c·γ/V. At 300 K, Cv = 2.9452 k per atom and V = 26.397 Å³ per atom, so Cv/V = 1.5404 MPa/K.

| Direction | γ, weighted by heat capacity | Thermal pressure's slope (MPa/K) | α (10⁻⁶/K) |
| --- | --- | --- | --- |
| xx | 1.102 | 1.698 | 9.04 |
| yy | 1.102 | 1.698 | 9.04 |
| zz | 1.160 | 1.786 | 12.09 |
| yz | 0.000 | 0.000 | 0.00 |
| xz | 0.000 | 0.000 | 0.00 |
| xy | 0.000 | 0.000 | 0.00 |

The first three add up to a volume coefficient of 30.2×10⁻⁶/K, and the shears are engineering strains. The tensor's principal values are 9.0, 9.0, 12.1×10⁻⁶/K. Zero-point motion alone swells the static cell by 0.21% in volume. The heat capacity at constant pressure adds T·V·α·C·α, which is 0.0300 k per atom at 300 K.

| T (K) | γ = αBV/Cv | α along a (10⁻⁶/K) | along b | along c | α volume | Volume over the static one (%) | Cp (J/(K mol of atoms)) |
| --- | --- | --- | --- | --- | --- | --- | --- |
| 30 | 1.054 | 2.81 | 2.81 | 3.16 | 8.78 | 0.213 | 7.589 |
| 40 | 1.090 | 4.28 | 4.28 | 5.28 | 13.84 | 0.224 | 11.568 |
| 50 | 1.107 | 5.41 | 5.41 | 6.93 | 17.75 | 0.240 | 14.622 |
| 75 | 1.120 | 7.09 | 7.09 | 9.35 | 23.54 | 0.293 | 19.185 |
| 100 | 1.123 | 7.90 | 7.90 | 10.50 | 26.30 | 0.355 | 21.407 |
| 125 | 1.123 | 8.33 | 8.33 | 11.10 | 27.76 | 0.423 | 22.609 |
| 150 | 1.123 | 8.58 | 8.58 | 11.45 | 28.61 | 0.494 | 23.324 |
| 200 | 1.123 | 8.84 | 8.84 | 11.82 | 29.50 | 0.639 | 24.099 |
| 250 | 1.123 | 8.97 | 8.97 | 11.99 | 29.93 | 0.788 | 24.497 |
| 300 | 1.122 | 9.04 | 9.04 | 12.09 | 30.17 | 0.938 | 24.737 |
| 350 | 1.122 | 9.08 | 9.08 | 12.15 | 30.31 | 1.090 | 24.901 |
| 400 | 1.122 | 9.11 | 9.11 | 12.19 | 30.41 | 1.241 | 25.023 |
| 450 | 1.122 | 9.13 | 9.13 | 12.21 | 30.47 | 1.394 | 25.121 |
| 500 | 1.122 | 9.14 | 9.14 | 12.23 | 30.52 | 1.546 | 25.203 |
| 600 | 1.122 | 9.16 | 9.16 | 12.26 | 30.58 | 1.852 | 25.341 |
| 700 | 1.122 | 9.17 | 9.17 | 12.27 | 30.62 | 2.158 | 25.458 |
| 800 | 1.122 | 9.18 | 9.18 | 12.28 | 30.64 | 2.464 | 25.564 |
| 900 | 1.122 | 9.18 | 9.18 | 12.29 | 30.66 | 2.770 | 25.665 |
| 1000 | 1.122 | 9.19 | 9.19 | 12.29 | 30.67 | 3.077 | 25.761 |

Under 30 K the mesh is too coarse for the few modes that count.

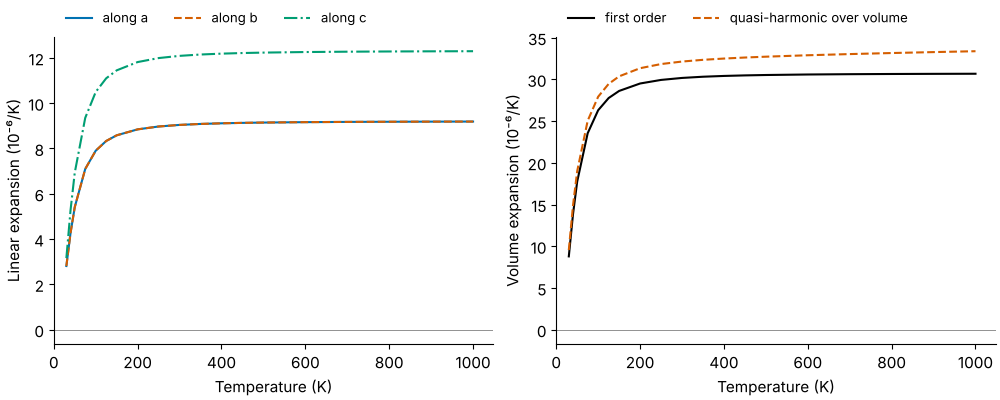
The coefficients of thermal expansion of F1, along the conventional cell's axes to first order (left) and of its volume (right). The quasi-harmonic curve ends where its least free energy leaves the volumes in the fit, or at 1,000 K.

#### The quasi-harmonic approximation over volume

At each of these volumes the cell's shape and the atoms were relaxed in the static potential, and the phonons were calculated again. Energies are in meV per atom, the static one being measured from the static minimum.

| Change (%) | Volume (Å³/atom) | Static energy | Static pressure (GPa) | Lowest mode (THz) | Mean (THz) | Phonons' free energy at 0 K | 300 K | 600 K | 900 K | In the fit |
| --- | --- | --- | --- | --- | --- | --- | --- | --- | --- | --- |
| −3.5 | 25.474 | 6.08 | 2.161 | 0.17 | 2.871 | 17.81 | −65.16 | −239.01 | −453.17 | no |
| −2.0 | 25.869 | 1.94 | 1.196 | 0.16 | 2.825 | 17.52 | −66.40 | −241.43 | −456.80 | yes |
| −1.0 | 26.133 | 0.48 | 0.585 | 0.17 | 2.795 | 17.34 | −67.22 | −243.05 | −459.22 | yes |
| 0.0 | 26.397 | 0.00 | 0.000 | 0.17 | 2.765 | 17.15 | −68.04 | −244.66 | −461.63 | yes |
| 1.0 | 26.661 | 0.47 | −0.561 | 0.17 | 2.732 | 16.95 | −69.01 | −246.59 | −464.52 | yes |
| 2.0 | 26.925 | 1.83 | −1.084 | 0.16 | 2.696 | 16.72 | −70.11 | −248.76 | −467.77 | yes |
| 3.5 | 27.321 | 5.43 | −1.821 | 0.16 | 2.652 | 16.45 | −71.37 | −251.25 | −471.50 | yes |
| 5.0 | 27.717 | 10.79 | −2.511 | 0.16 | 2.610 | 16.19 | −72.62 | −253.72 | −475.19 | yes |
| 7.0 | 28.245 | 20.49 | −3.363 | 0.16 | 2.555 | 15.85 | −74.29 | −257.01 | −480.12 | yes |
| 9.5 | 28.905 | 36.37 | −4.330 | 0.16 | 2.489 | 15.44 | −76.35 | −261.10 | −486.23 | yes |

Modes that are imaginary or under 0.1 THz are left out of the sums, and take their entropy with them. So the fit uses the longest run of volumes round the static one in which a real lowest mode keeps a third of its frequency, the share that is left out changes by under 0.05%, the cell relaxed, and the results lie on smooth curves.

The static energy is fitted by a third-order Birch–Murnaghan curve, which gives the calculated pressures within 0.02 GPa, and the phonons' free energy by a parabola, which misses it at 300 K by at most 0.138 meV per atom. Their sum F is least at the equilibrium volume. There B = V·∂²F/∂V², α = (∂s/∂V)/B with s the entropy, and Cp = Cv + T·V·B·α².

| T (K) | Volume (Å³/atom) | B (GPa) | α volume (10⁻⁶/K) | The same to first order | Cp (J/(K mol of atoms)) |
| --- | --- | --- | --- | --- | --- |
| 0 | 26.4539 | 56.4 | 0.0 | 0.0 | 0.000 |
| 50 | 26.4637 | 56.3 | 19.0 | 17.7 | 14.683 |
| 75 | 26.4781 | 56.2 | 25.0 | 23.5 | 19.233 |
| 100 | 26.4964 | 56.1 | 27.9 | 26.3 | 21.447 |
| 125 | 26.5153 | 56.0 | 29.5 | 27.8 | 22.645 |
| 150 | 26.5351 | 55.9 | 30.4 | 28.6 | 23.358 |
| 200 | 26.5760 | 55.7 | 31.3 | 29.5 | 24.132 |
| 250 | 26.6178 | 55.5 | 31.8 | 29.9 | 24.531 |
| 300 | 26.6603 | 55.3 | 32.1 | 30.2 | 24.773 |
| 350 | 26.7035 | 55.0 | 32.3 | 30.3 | 24.940 |
| 400 | 26.7468 | 54.8 | 32.5 | 30.4 | 25.066 |
| 450 | 26.7908 | 54.6 | 32.6 | 30.5 | 25.168 |
| 500 | 26.8341 | 54.4 | 32.7 | 30.5 | 25.254 |
| 600 | 26.9229 | 54.0 | 32.9 | 30.6 | 25.401 |
| 700 | 27.0117 | 53.5 | 33.0 | 30.6 | 25.528 |
| 800 | 27.1012 | 53.1 | 33.2 | 30.6 | 25.645 |
| 900 | 27.1908 | 52.7 | 33.3 | 30.7 | 25.755 |
| 1000 | 27.2818 | 52.3 | 33.4 | 30.7 | 25.862 |

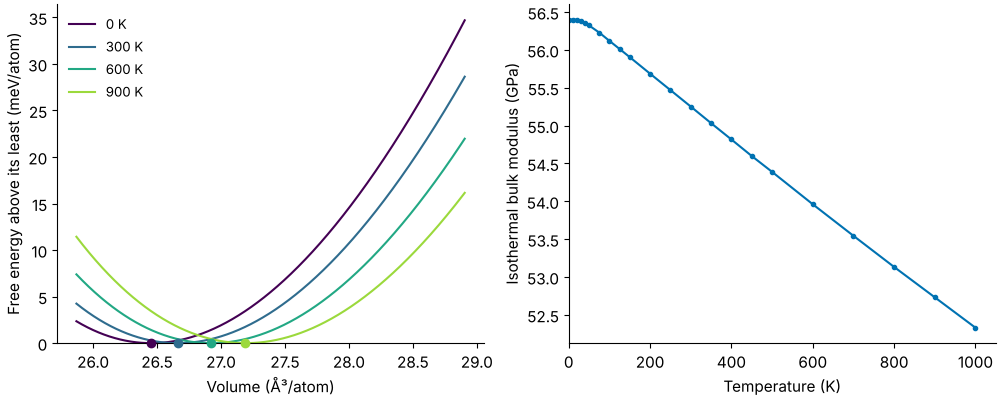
The fitted quasi-harmonic free energy of F1 against volume, each curve measured from its own lowest value, with a dot on each minimum that lies inside the range (left). The bulk modulus is the curvature at the minimum (right).

#### Error bars

The first-order calculation was repeated with a supercell of 1728 atoms, a mesh of 16×16×2 and strains of ±1.0%. Its lowest mode is 0.22 THz. At 300 K the two runs give the following.

| Run | α along a (10⁻⁶/K) | along b | along c | α volume | γ = αBV/Cv | Static B (GPa) | Cp (J/(K mol of atoms)) | Entropy (J/(K mol of atoms)) |
| --- | --- | --- | --- | --- | --- | --- | --- | --- |
| Main | 9.04 | 9.04 | 12.09 | 30.17 | 1.12 | 57.31 | 24.74 | 47.29 |
| Repeated | 9.47 | 9.47 | 11.90 | 30.83 | 1.14 | 57.06 | 24.75 | 47.29 |

The fit over volume was repeated without an outer volume.

| Fit | B (GPa) | α volume (10⁻⁶/K) |
| --- | --- | --- |
| All volumes | 55.25 | 32.13 |
| Without the smallest | 55.35 | 32.90 |
| Without the largest | 55.36 | 32.06 |

| Value | Source | Arithmetic | Change |
| --- | --- | --- | --- |
| Volume expansion, first order (10⁻⁶/K) | supercell, mesh and strain | 30.83 − 30.17 | 0.66 |
| Volume expansion, first order (10⁻⁶/K) | the two theories | 32.13 − 30.17 | 1.96 |
| Volume expansion, quasi-harmonic over volume (10⁻⁶/K) | the two theories | 30.17 − 32.13 | −1.96 |
| Volume expansion, quasi-harmonic over volume (10⁻⁶/K) | the fit's range | 32.90 − 32.13 | 0.77 |
| Grüneisen parameter, αBV/Cv | supercell, mesh and strain | 1.14 − 1.12 | 0.02 |
| Grüneisen parameter, αBV/Cv | the two theories | 1.96 × 0.0372, which is BV/Cv in 10⁶ K | 0.07 |
| Cp (J/(K mol of atoms)) | supercell, mesh and strain | 24.75 − 24.74 | 0.01 |
| Cp (J/(K mol of atoms)) | the expansion's bar | 2 × 2.07/30.17 × 0.25, which is Cp − Cv | 0.03 |
| Vibrational entropy (J/(K mol of atoms)) | supercell, mesh and strain | 47.29 − 47.29 | 0.00 |
| Static bulk modulus (GPa) | supercell, mesh and strain | 57.06 − 57.31 | −0.25 |
| Bulk modulus, quasi-harmonic over volume (GPa) | the fit's range | 55.36 − 55.25 | 0.11 |

A value's bar is the root of the sum of the squares of its changes, and at least one in the last place that is printed.

### The polymorph's values

| At 300 K | Value | Error bar | The bar covers |
| --- | --- | --- | --- |
| Volume expansion, first order (10⁻⁶/K) | 30.2 | ±2.1 | supercell, mesh and strain; the two theories |
| Volume expansion, quasi-harmonic over volume (10⁻⁶/K) | 32.1 | ±2.1 | the two theories; the fit's range |
| Grüneisen parameter, αBV/Cv | 1.12 | ±0.07 | supercell, mesh and strain; the two theories |
| Cp (J/(K mol of atoms)) | 24.74 | ±0.03 | supercell, mesh and strain; the expansion's bar |
| Vibrational entropy (J/(K mol of atoms)) | 47.29 | ±0.01 | supercell, mesh and strain |
| Static bulk modulus (GPa) | 57.3 | ±0.2 | supercell, mesh and strain |
| Bulk modulus, quasi-harmonic over volume (GPa) | 55.3 | ±0.1 | the fit's range |
| Cp (J/(g K)) | 0.151 | ±0.001 | supercell, mesh and strain; the expansion's bar |
| Debye temperature of the hot limit, from the mean square frequency (K) | 183 | not calculated | nothing |

The linear expansion of F1 at 300 K, to first order and in 10⁻⁶/K, is:

| Run | Along a | Along b | Along c | Least principal value | Middle | Greatest |
| --- | --- | --- | --- | --- | --- | --- |
| Main | 9.0 | 9.0 | 12.1 | 9.0 | 9.0 | 12.1 |
| Repeated with other settings | 9.5 | 9.5 | 11.9 | 9.5 | 9.5 | 11.9 |

No bar covers anharmonicity beyond the quasi-harmonic level or the functional's error. Values above room temperature assume that the phase survives. The electrons' heat capacity is left out.

## Molecular dynamics of Lu9Nb2Tl, polymorph F1

Classical molecular dynamics in a learned interatomic potential, by velocity Verlet with stochastic rescaling of the velocities and of the cell, which sample the constant-temperature, constant-pressure ensemble. It asks whether the structure survives heat, where it melts, and how its atoms move. The nuclei are classical, which overstates the heat capacity and the expansion of light or stiffly bound atoms near room temperature, and understates their motion. The potential has no explicit electrons. The runs last tens of picoseconds in small boxes, so surviving them shows that nothing happens quickly, and says nothing of slow decomposition.

Polymorph F1 has several orderings. Only F1-1 was run, and it stands for orderings that have 100% of the weight at 300 K. No run is long enough for the orderings to come to equilibrium, so each keeps the one that it began with unless atoms are seen to move.

### The box

Relaxed again in the learned potential, the cell has 48 atoms, with a = 3.448, b = 3.448 and c = 106.589 Å, α = 90.0°, β = 90.0° and γ = 90.0°. Its volume is 26.397 Å³ per atom, the same as in r²SCAN+rVV10. This is the smallest cell with its shortest edges, and all directions below refer to it.

| Atom | Element | x | y | z |
| --- | --- | --- | --- | --- |
| 1 | Nb | 0.5000 | 0.0000 | 0.0359 |
| 2 | Nb | 0.0000 | 0.5000 | 0.9641 |
| 3 | Nb | 0.0000 | 0.5000 | 0.0224 |
| 4 | Nb | 0.0000 | 0.5000 | 0.9925 |
| 5 | Nb | 0.5000 | 0.0000 | 0.0075 |
| 6 | Nb | 0.5000 | 0.0000 | 0.9776 |
| 7 | Nb | 0.5000 | 0.0000 | 0.5061 |
| 8 | Nb | 0.0000 | 0.5000 | 0.4939 |
| 9 | Lu | 0.0000 | 0.5000 | 0.0932 |
| 10 | Lu | 0.5000 | 0.0000 | 0.8151 |
| 11 | Lu | 0.5000 | 0.0000 | 0.9457 |
| 12 | Lu | 0.0000 | 0.5000 | 0.0543 |
| 13 | Lu | 0.5000 | 0.0000 | 0.1161 |
| 14 | Lu | 0.5000 | 0.0000 | 0.9068 |
| 15 | Lu | 0.0000 | 0.5000 | 0.8380 |
| 16 | Lu | 0.0000 | 0.5000 | 0.7465 |
| 17 | Lu | 0.5000 | 0.0000 | 0.6778 |
| 18 | Lu | 0.0000 | 0.5000 | 0.8839 |
| 19 | Lu | 0.0000 | 0.5000 | 0.7922 |
| 20 | Lu | 0.5000 | 0.0000 | 0.7236 |
| 21 | Lu | 0.0000 | 0.5000 | 0.6550 |
| 22 | Lu | 0.5000 | 0.0000 | 0.8610 |
| 23 | Lu | 0.5000 | 0.0000 | 0.7694 |
| 24 | Lu | 0.0000 | 0.5000 | 0.7007 |
| 25 | Lu | 0.0000 | 0.5000 | 0.6091 |
| 26 | Lu | 0.5000 | 0.0000 | 0.2993 |
| 27 | Lu | 0.5000 | 0.0000 | 0.4756 |
| 28 | Lu | 0.5000 | 0.0000 | 0.5862 |
| 29 | Lu | 0.0000 | 0.5000 | 0.5244 |
| 30 | Lu | 0.0000 | 0.5000 | 0.3679 |
| 31 | Lu | 0.0000 | 0.5000 | 0.5634 |
| 32 | Lu | 0.5000 | 0.0000 | 0.6321 |
| 33 | Lu | 0.0000 | 0.5000 | 0.4138 |
| 34 | Lu | 0.0000 | 0.5000 | 0.3222 |
| 35 | Lu | 0.0000 | 0.5000 | 0.2306 |
| 36 | Lu | 0.5000 | 0.0000 | 0.1620 |
| 37 | Lu | 0.5000 | 0.0000 | 0.3909 |
| 38 | Lu | 0.0000 | 0.5000 | 0.2764 |
| 39 | Lu | 0.5000 | 0.0000 | 0.2078 |
| 40 | Lu | 0.0000 | 0.5000 | 0.1390 |
| 41 | Lu | 0.5000 | 0.0000 | 0.3450 |
| 42 | Lu | 0.5000 | 0.0000 | 0.2535 |
| 43 | Lu | 0.0000 | 0.5000 | 0.1849 |
| 44 | Lu | 0.5000 | 0.0000 | 0.4366 |
| 45 | Tl | 0.5000 | 0.0000 | 0.0737 |
| 46 | Tl | 0.0000 | 0.5000 | 0.9263 |
| 47 | Tl | 0.5000 | 0.0000 | 0.5439 |
| 48 | Tl | 0.0000 | 0.5000 | 0.4561 |

It was repeated 3×3×1 times, which gives 432 atoms and a box 10.3 Å wide at its narrowest. The time step was 3 fs, set by the lightest atom.

### Heating until it flows

Three independent runs began at 100 K and were heated at 20 K/ps at zero pressure, with the cell free to change size and shape. The first run's table has every element. Each row is a mean over 2 ps. An element's order is the projection of its 20 strongest Bragg amplitudes on those of the crystal at rest, Re Σ F(hkl) F₀(hkl)* / Σ |F₀(hkl)|². Vibration lowers it gently, and melting takes it to 0. Its move is the mean squared shift, in Å², of its atoms' mean positions since two rows before. The order counts as lost from where its mean over the atoms stays under 0.25, which sliding layers or turning groups can bring about too. The box flows from where every element's move stays over 1.5 Å².

| T (K) | Enthalpy (meV/atom) | V (Å³/atom) | Nb order | Lu order | Tl order | Mean order | Nb move | Lu move | Tl move |
| --- | --- | --- | --- | --- | --- | --- | --- | --- | --- |
| 120 | 0.0 | 26.488 | 0.98 | 0.96 | 0.99 | 0.97 | 0.00 | 0.00 | 0.00 |
| 160 | 9.8 | 26.516 | 0.97 | 0.95 | 0.98 | 0.96 | 0.02 | 0.01 | 0.02 |
| 199 | 20.5 | 26.562 | 0.96 | 0.90 | 0.96 | 0.92 | 0.02 | 0.05 | 0.03 |
| 239 | 30.8 | 26.575 | 0.97 | 0.92 | 0.97 | 0.94 | 0.00 | 0.01 | 0.00 |
| 279 | 40.8 | 26.615 | 0.96 | 0.92 | 0.97 | 0.93 | 0.03 | 0.05 | 0.04 |
| 319 | 51.6 | 26.625 | 0.94 | 0.87 | 0.95 | 0.89 | 0.05 | 0.13 | 0.06 |
| 358 | 61.9 | 26.643 | 0.95 | 0.89 | 0.96 | 0.90 | 0.01 | 0.05 | 0.02 |
| 398 | 71.5 | 26.666 | 0.95 | 0.88 | 0.95 | 0.90 | 0.03 | 0.03 | 0.04 |
| 438 | 82.2 | 26.763 | 0.93 | 0.86 | 0.94 | 0.88 | 0.07 | 0.11 | 0.08 |
| 478 | 91.0 | 26.742 | 0.94 | 0.85 | 0.95 | 0.88 | 0.02 | 0.14 | 0.05 |
| 518 | 99.9 | 26.769 | 0.93 | 0.81 | 0.93 | 0.84 | 0.06 | 0.06 | 0.06 |
| 557 | 116.0 | 26.788 | 0.91 | 0.84 | 0.92 | 0.86 | 0.07 | 0.06 | 0.09 |
| 597 | 124.8 | 26.842 | 0.92 | 0.84 | 0.94 | 0.86 | 0.03 | 0.18 | 0.06 |
| 637 | 133.5 | 26.930 | 0.92 | 0.79 | 0.92 | 0.82 | 0.06 | 0.15 | 0.09 |
| 677 | 146.4 | 26.985 | 0.90 | 0.81 | 0.91 | 0.83 | 0.12 | 0.07 | 0.12 |
| 716 | 160.3 | 27.033 | 0.89 | 0.81 | 0.91 | 0.84 | 0.03 | 0.06 | 0.03 |
| 756 | 172.5 | 27.075 | 0.89 | 0.79 | 0.91 | 0.81 | 0.11 | 0.22 | 0.17 |
| 796 | 176.5 | 27.137 | 0.88 | 0.78 | 0.89 | 0.80 | 0.13 | 0.20 | 0.21 |
| 836 | 192.0 | 27.165 | 0.88 | 0.80 | 0.91 | 0.82 | 0.01 | 0.01 | 0.01 |
| 876 | 195.7 | 27.095 | 0.89 | 0.82 | 0.90 | 0.84 | 0.12 | 0.17 | 0.19 |
| 915 | 217.1 | 27.207 | 0.88 | 0.77 | 0.89 | 0.80 | 0.09 | 0.24 | 0.17 |
| 955 | 226.9 | 27.254 | 0.88 | 0.76 | 0.90 | 0.79 | 0.01 | 0.08 | 0.02 |
| 995 | 240.3 | 27.223 | 0.87 | 0.79 | 0.89 | 0.81 | 0.13 | 0.16 | 0.25 |
| 1035 | 253.3 | 27.421 | 0.86 | 0.76 | 0.87 | 0.78 | 0.10 | 0.29 | 0.22 |
| 1074 | 256.5 | 27.183 | 0.85 | 0.79 | 0.89 | 0.81 | 0.03 | 0.10 | 0.06 |
| 1114 | 272.9 | 27.406 | 0.86 | 0.79 | 0.88 | 0.81 | 0.14 | 0.17 | 0.27 |
| 1154 | 293.2 | 27.563 | 0.84 | 0.77 | 0.87 | 0.79 | 0.07 | 0.17 | 0.13 |
| 1194 | 298.7 | 27.563 | 0.88 | 0.78 | 0.89 | 0.81 | 0.06 | 0.10 | 0.11 |
| 1234 | 298.4 | 27.477 | 0.86 | 0.79 | 0.89 | 0.81 | 0.16 | 0.12 | 0.21 |
| 1273 | 315.5 | 27.546 | 0.87 | 0.76 | 0.87 | 0.79 | 0.04 | 0.14 | 0.07 |
| 1313 | 320.7 | 27.551 | 0.87 | 0.78 | 0.89 | 0.81 | 0.09 | 0.08 | 0.10 |
| 1353 | 345.3 | 27.676 | 0.84 | 0.77 | 0.86 | 0.79 | 0.05 | 0.08 | 0.08 |
| 1393 | 346.6 | 27.600 | 0.85 | 0.80 | 0.88 | 0.81 | 0.05 | 0.07 | 0.05 |
| 1433 | 354.8 | 27.639 | 0.84 | 0.78 | 0.88 | 0.80 | 0.16 | 0.10 | 0.15 |
| 1472 | 368.4 | 27.750 | 0.85 | 0.77 | 0.88 | 0.80 | 0.05 | 0.06 | 0.07 |
| 1512 | 391.4 | 27.879 | 0.86 | 0.76 | 0.89 | 0.79 | 0.07 | 0.07 | 0.07 |
| 1552 | 396.7 | 27.963 | 0.82 | 0.74 | 0.88 | 0.76 | 0.04 | 0.05 | 0.04 |
| 1592 | 413.1 | 28.150 | 0.82 | 0.71 | 0.85 | 0.74 | 0.05 | 0.06 | 0.07 |
| 1631 | 415.5 | 27.985 | 0.81 | 0.73 | 0.85 | 0.76 | 0.07 | 0.08 | 0.08 |
| 1671 | 438.4 | 28.070 | 0.75 | 0.66 | 0.83 | 0.69 | 0.32 | 0.25 | 0.25 |
| 1711 | 458.1 | 28.175 | 0.85 | 0.63 | 0.87 | 0.69 | 0.11 | 0.11 | 0.10 |
| 1751 | 450.0 | 28.008 | 0.86 | 0.64 | 0.86 | 0.70 | 0.14 | 0.28 | 0.13 |
| 1791 | 474.3 | 28.126 | 0.76 | 0.54 | 0.82 | 0.60 | 0.10 | 0.32 | 0.09 |
| 1830 | 493.4 | 28.421 | 0.64 | 0.43 | 0.74 | 0.49 | 0.25 | 0.56 | 0.27 |
| 1870 | 508.9 | 28.488 | 0.53 | 0.30 | 0.52 | 0.35 | 0.80 | 0.93 | 0.80 |
| 1910 | 533.4 | 28.577 | 0.41 | 0.26 | 0.51 | 0.30 | 0.34 | 1.01 | 0.32 |
| 1950 | 543.2 | 28.749 | 0.48 | 0.19 | 0.52 | 0.26 | 0.20 | 1.24 | 0.19 |
| 1989 | 561.8 | 28.775 | 0.59 | 0.22 | 0.61 | 0.31 | 0.48 | 2.46 | 0.40 |
| 2029 | 584.8 | 28.879 | 0.57 | 0.26 | 0.66 | 0.35 | 0.20 | 2.79 | 0.57 |
| 2069 | 575.3 | 28.651 | 0.71 | 0.24 | 0.68 | 0.36 | 0.13 | 2.53 | 0.25 |
| 2109 | 588.3 | 28.903 | 0.12 | 0.13 | 0.39 | 0.15 | 0.58 | 3.12 | 0.69 |
| 2149 | 635.1 | 28.998 | -0.05 | 0.06 | 0.13 | 0.05 | 2.20 | 2.83 | 2.23 |
| 2188 | 642.3 | 28.980 | -0.01 | 0.03 | 0.08 | 0.03 | 1.20 | 2.52 | 1.43 |
| 2228 | 647.6 | 29.279 | 0.30 | 0.05 | 0.35 | 0.12 | 3.91 | 4.57 | 2.88 |
| 2268 | 682.0 | 29.579 | 0.50 | 0.02 | 0.45 | 0.13 | 4.66 | 5.84 | 4.94 |
| 2308 | 699.6 | 29.492 | 0.50 | 0.04 | 0.41 | 0.15 | 1.22 | 5.86 | 7.73 |
| 2347 | 701.5 | 29.359 | 0.41 | 0.04 | 0.22 | 0.11 | 2.31 | 5.20 | 10.14 |
| 2387 | 710.1 | 29.519 | -0.03 | 0.08 | 0.13 | 0.07 | 5.93 | 6.75 | 12.04 |
| 2427 | 770.9 | 29.765 | 0.18 | 0.07 | 0.14 | 0.10 | 6.86 | 7.31 | 14.13 |
| 2467 | 779.0 | 29.987 | -0.01 | 0.00 | 0.08 | 0.00 | 3.66 | 8.54 | 13.28 |
| 2507 | 805.5 | 30.249 | 0.11 | -0.02 | 0.07 | 0.01 | 2.28 | 9.47 | 10.33 |
| 2546 | 812.3 | 30.185 | 0.02 | 0.04 | 0.11 | 0.04 | 2.61 | 9.36 | 9.53 |

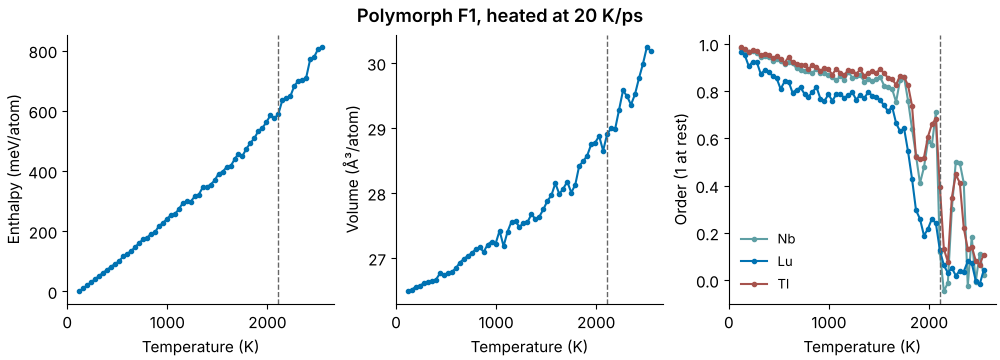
The enthalpy (from the first point), volume and each element's order as polymorph F1 is heated at 20 K/ps in the learned potential. The dashed line, at 2109 K, is where the order's mean over the atoms falls under 0.25 for good.

Heated at 20 K/ps, the crystal lost its order at about 2109 K, and all its atoms flowed from about 2347 K. A perfect crystal with no surface superheats at this rate, so it would melt below where it flowed.



### The crystal beside its own melt

A second copy of the box was melted, and cooled to 1670 K. That melt and the crystal were each followed there for 8 ps at zero pressure. The enthalpy is from the crystal at rest. Errors are from five blocks, and are doubled, since blocks so short are correlated.

|  | Enthalpy (meV/atom) | V (Å³/atom) |
| --- | --- | --- |
| Crystal | 482.3 ± 4.8 | 28.196 ± 0.111 |
| Melt | 584.4 ± 7.5 | 29.011 ± 0.098 |

So the heat of melting at that temperature is 584.4 − 482.3 = 102 ± 9 meV per atom, and the volume changes by 29.011/28.196 − 1 = 3%. A melt that is thick at that temperature may not have had time to settle, which those errors leave out.

A surface takes away the barrier to melting, so such a melt was stacked on a slab of the crystal 221.4 Å thick, cut across the c axis where that leaves the least dipole. That gave 1296 atoms, 335.5 Å long, with two interfaces of 110 Å². Copies settled for 4 ps at each temperature and then ran for 40 ps at zero pressure. Melting takes up heat and freezing gives it out, so the enthalpy shows which side grows. The table has it in meV per atom, from the mean of each run's first three values.

| Time (ps) | 1340 K | 1500 K | 1670 K | 1840 K | 2010 K | 2170 K |
| --- | --- | --- | --- | --- | --- | --- |
| 1 | 2.5 | 0.2 | -3.1 | -4.2 | 1.2 | 1.6 |
| 3 | 6.4 | 0.3 | -2.0 | -8.0 | -1.9 | -1.6 |
| 5 | -8.9 | -0.5 | 5.2 | 12.2 | 0.7 | 0.0 |
| 7 | -13.1 | -9.4 | -6.4 | 2.6 | 8.1 | 12.7 |
| 9 | -13.0 | -5.1 | 0.5 | 5.3 | 1.7 | 11.3 |
| 11 | -13.0 | 4.8 | 6.9 | -5.2 | -2.8 | 11.1 |
| 13 | -14.5 | -2.3 | 4.7 | 1.8 | -10.6 | 22.2 |
| 15 | -13.7 | -4.9 | 9.6 | -1.2 | -5.2 | 27.3 |
| 17 | -14.0 | 2.8 | 19.0 | 12.0 | -5.0 | 16.6 |
| 19 | -12.5 | -0.9 | 18.1 | -5.4 | 5.9 | 27.6 |
| 21 | -13.9 | -6.6 | -1.2 | -8.2 | -1.8 | 16.3 |
| 23 | -17.3 | -3.3 | 4.5 | 6.6 | -1.8 | 29.1 |
| 25 | -12.0 | -5.0 | 16.0 | -0.1 | 12.3 | 18.0 |
| 27 | -19.2 | -4.0 | 16.4 | -0.9 | 4.5 | 19.7 |
| 29 | -21.4 | 0.1 | 16.4 | -3.1 | 0.9 | 30.4 |
| 31 | -18.4 | -0.6 | 5.9 | -9.7 | 5.9 | 39.7 |
| 33 | -14.0 | -0.6 | 5.3 | 4.0 | 0.5 | 28.5 |
| 35 | -17.6 | 2.9 | 11.3 | 0.3 | 7.9 | 28.9 |
| 37 | -21.0 | 5.7 | 13.0 | -1.6 | 0.6 | 19.2 |
| 39 | -17.7 | 8.0 | 9.6 | 9.5 | 2.8 | 21.3 |

The mean of the last three values, over the heat of melting of 102 meV per atom, is the run's rise, which is about the share of the box that melted between those times. It misses what melted sooner, so it can be small in a hot run whose slab has gone. Its error is from the scatter between successive values, taken 1.6 times since they are correlated. The table also gives the share of each element's atoms in the slab that ended within 1.5 Å of where they began, and the share of the melt's atoms within 0.7 Å of the crystal's lattice, carried on beyond its faces, at the start and at the end. A run melts if its rise is over 6% and over twice its error. If instead no element kept 30% of its places, its slab counts as gone, by melting while it settled, provided that a colder run melted. Otherwise it has only left its places, as sliding would do too. It grows if half the melt ends on the lattice, or if the enthalpy fell by 6% and the share on the lattice rose by 10 points, since a cold melt also gives out heat by relaxing.

| T (K) | Rise (%) | Nb kept (%) | Lu kept (%) | Tl kept (%) | Melt on the lattice (%) | Verdict |
| --- | --- | --- | --- | --- | --- | --- |
| 1340 | -18 ± 4 | 50 | 47 | 50 | 3 to 1 | steady |
| 1500 | 5 ± 4 | 38 | 29 | 32 | 5 to 3 | steady |
| 1670 | 11 ± 7 | 0 | 0 | 0 | 2 to 6 | left its places |
| 1840 | 3 ± 9 | 0 | 3 | 0 | 5 to 3 | left its places |
| 2010 | 4 ± 6 | 1 | 2 | 11 | 4 to 5 | left its places |
| 2170 | 23 ± 8 | 13 | 4 | 4 | 3 to 5 | melts |

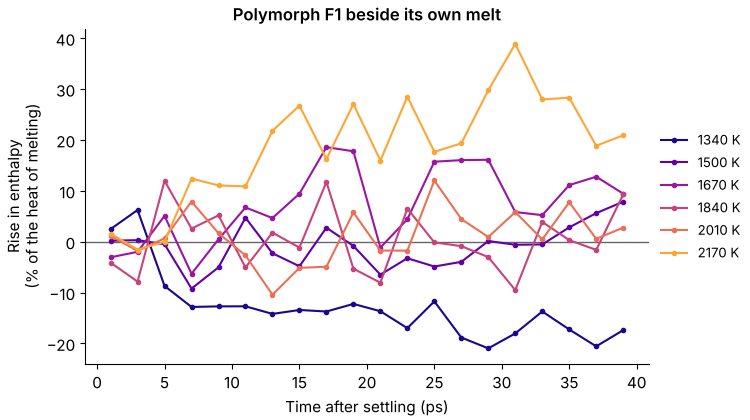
The enthalpy of a box of polymorph F1 and its melt against time, at 6 temperatures, from each run's start and as a share of the heat of melting. A rising line is melting, and a falling one is growth or a relaxing melt. A level line is a slab that neither melts nor grows, or one that has already gone.

Beside its own melt it melted from 2170 K, and at 2010 K did not clearly melt in 40 ps. It was never seen to grow, so the melting point may be well below 2170 K, and below runs in which the slab stood. A complex crystal grows far more slowly than it melts, and a slab this thin can melt a little below the bulk. This is melting to a liquid of the same composition, and a real sample may first split into other compounds, which takes longer than any of these runs.

### Runs at fixed temperatures

Independent runs began from the crystal at rest. Each settled for 10 ps and was measured for 20 ps at zero pressure, and then ran for 20 ps in its mean cell with a weak thermostat, so that the vibrations are undisturbed. The temperatures were chosen from the runs above. The enthalpy is measured from the crystal at rest, and errors are from five blocks.

| T set (K) | T found (K) | Enthalpy (meV/atom) | V (Å³/atom) | a (Å) | b (Å) | c (Å) | α (°) | β (°) | γ (°) |
| --- | --- | --- | --- | --- | --- | --- | --- | --- | --- |
| 300 | 298 | 77.6 ± 0.5 | 26.643 ± 0.013 | 3.459 ± 0.002 | 3.459 ± 0.001 | 106.873 ± 0.073 | 89.97 ± 0.04 | 90.01 ± 0.03 | 90.08 ± 0.06 |
| 600 | 600 | 158.1 ± 1.2 | 26.915 ± 0.013 | 3.463 ± 0.002 | 3.470 ± 0.002 | 107.517 ± 0.115 | 90.00 ± 0.04 | 89.96 ± 0.06 | 90.19 ± 0.14 |
| 900 | 909 | 242.5 ± 2.1 | 27.186 ± 0.036 | 3.479 ± 0.003 | 3.479 ± 0.003 | 107.837 ± 0.243 | 90.01 ± 0.05 | 89.78 ± 0.08 | 89.81 ± 0.17 |
| 1225 | 1224 | 332.7 ± 3.9 | 27.512 ± 0.019 | 3.476 ± 0.006 | 3.472 ± 0.007 | 109.422 ± 0.333 | 89.89 ± 0.13 | 89.83 ± 0.07 | 90.35 ± 0.25 |
| 1525 | 1515 | 421.8 ± 3.4 | 27.905 ± 0.039 | 3.482 ± 0.003 | 3.473 ± 0.002 | 110.756 ± 0.197 | 90.03 ± 0.11 | 90.08 ± 0.16 | 89.86 ± 0.14 |

A run that is still changing shows a drift. These are successive tenths of each measured stretch, as the enthalpy in meV per atom and V in Å³ per atom.

| Tenth | 300 K | 600 K | 900 K | 1225 K | 1525 K |
| --- | --- | --- | --- | --- | --- |
| 1 | 75.4, 26.566 | 161.4, 26.981 | 239.8, 27.246 | 331.4, 27.444 | 427.6, 27.931 |
| 2 | 77.9, 26.634 | 161.3, 26.884 | 239.5, 27.112 | 334.2, 27.527 | 411.0, 27.790 |
| 3 | 75.5, 26.643 | 158.4, 26.912 | 240.2, 27.265 | 325.7, 27.510 | 422.2, 27.901 |
| 4 | 77.0, 26.650 | 160.6, 26.956 | 250.0, 27.262 | 325.3, 27.520 | 418.7, 27.833 |
| 5 | 78.9, 26.686 | 158.8, 26.889 | 250.5, 27.172 | 327.9, 27.451 | 423.1, 27.972 |
| 6 | 77.7, 26.650 | 154.8, 26.837 | 245.2, 27.020 | 328.2, 27.455 | 429.7, 27.876 |
| 7 | 79.4, 26.602 | 157.0, 26.942 | 233.7, 27.077 | 342.2, 27.476 | 428.4, 27.983 |
| 8 | 78.2, 26.659 | 160.7, 26.898 | 238.8, 27.167 | 353.2, 27.619 | 434.5, 28.114 |
| 9 | 78.4, 26.663 | 156.3, 26.896 | 244.9, 27.258 | 330.7, 27.579 | 411.7, 27.785 |
| 10 | 78.0, 26.677 | 152.0, 26.951 | 242.6, 27.282 | 327.9, 27.537 | 411.1, 27.861 |

Straight lines were put through the runs at 300, 600, 900, 1225 and 1525 K. They take the two coldest runs, and further ones for as long as the framework stands, no element diffuses and the relaxed frame stays within 3 meV per atom of the coldest's (below). A line's slope is Σ (T − T̄) y / Σ (T − T̄)², where T is the temperature found and Σ (T − T̄)² = 935263 K². With y = ln V, the volume's expansion is 34.986/935263 = 37 ± 2 × 10⁻⁶/K. The same for a, b and c gives 6 ± 1, 3 ± 2 and 29 ± 4 × 10⁻⁶/K. With y the enthalpy in meV, the heat capacity is 263862/935263 = 0.2821 meV/K per atom, or 3.27 ± 0.05 k. The errors are from the blocks' errors, or from the points' scatter about the line where that is larger. These are means over that range with classical nuclei, and a classical harmonic crystal has exactly 3 k.

### Whether it survives

The last frame of each run was relaxed at 0 K, cell and all. A crystal that only vibrated returns to its starting energy, one that gathered defects ends above it, and an end below it is a lower structure or distortion that this box can hold. The framework counts as standing if the order's mean over the atoms is over 0.2 and some element's is over 0.3.

| T (K) | Nb order | Lu order | Tl order | Mean order | Relaxed energy (meV/atom) | Relaxed V (Å³/atom) | Atoms off their sites |
| --- | --- | --- | --- | --- | --- | --- | --- |
| 300 | 0.95 | 0.94 | 0.97 | 0.94 | 0.0 | 26.397 | 0 |
| 600 | 0.93 | 0.86 | 0.94 | 0.88 | 0.0 | 26.398 | 0 |
| 900 | 0.77 | 0.74 | 0.83 | 0.75 | 0.0 | 26.398 | 0 |
| 1225 | 0.86 | 0.71 | 0.88 | 0.75 | 0.1 | 26.400 | 0 |
| 1525 | 0.84 | 0.73 | 0.87 | 0.76 | 0.1 | 26.399 | 0 |

The framework stood for 50 ps at 300, 600, 900, 1225 and 1525 K. Relaxed at 0 K, the last frame from 300, 600, 900, 1225 and 1525 K returned to the starting structure. No element's own diffusion was resolved while the framework stood.

### Thermal motion

The atoms' paths were followed over the last 40 ps of each run.

The mean squared displacement of Nb, in Å²:

| Time (ps) | 300 K | 600 K | 900 K | 1225 K | 1525 K |
| --- | --- | --- | --- | --- | --- |
| 0.05 | 0.018 | 0.035 | 0.054 | 0.074 | 0.092 |
| 0.10 | 0.044 | 0.088 | 0.137 | 0.186 | 0.235 |
| 0.15 | 0.048 | 0.099 | 0.158 | 0.214 | 0.275 |
| 0.26 | 0.045 | 0.087 | 0.142 | 0.186 | 0.247 |
| 0.46 | 0.053 | 0.107 | 0.188 | 0.207 | 0.265 |
| 0.77 | 0.070 | 0.130 | 0.266 | 0.236 | 0.314 |
| 1.33 | 0.100 | 0.173 | 0.468 | 0.285 | 0.388 |
| 2.29 | 0.113 | 0.215 | 0.804 | 0.318 | 0.460 |
| 3.98 | 0.082 | 0.197 | 0.696 | 0.322 | 0.421 |
| 6.02 | 0.084 | 0.112 | 0.180 | 0.207 | 0.344 |
| 8.01 | 0.079 | 0.186 | 0.677 | 0.287 | 0.386 |
| 10.00 | 0.107 | 0.206 | 0.719 | 0.334 | 0.379 |
| 11.98 | 0.059 | 0.106 | 0.199 | 0.235 | 0.365 |
| 13.97 | 0.097 | 0.193 | 0.589 | 0.258 | 0.378 |
| 16.01 | 0.069 | 0.187 | 0.683 | 0.291 | 0.399 |

The mean squared displacement of Lu, in Å²:

| Time (ps) | 300 K | 600 K | 900 K | 1225 K | 1525 K |
| --- | --- | --- | --- | --- | --- |
| 0.05 | 0.010 | 0.021 | 0.032 | 0.044 | 0.053 |
| 0.10 | 0.035 | 0.071 | 0.110 | 0.149 | 0.182 |
| 0.15 | 0.060 | 0.123 | 0.190 | 0.260 | 0.321 |
| 0.26 | 0.075 | 0.158 | 0.252 | 0.357 | 0.455 |
| 0.46 | 0.069 | 0.152 | 0.234 | 0.339 | 0.460 |
| 0.77 | 0.089 | 0.195 | 0.279 | 0.377 | 0.504 |
| 1.33 | 0.123 | 0.272 | 0.442 | 0.499 | 0.585 |
| 2.29 | 0.129 | 0.302 | 0.649 | 0.574 | 0.621 |
| 3.98 | 0.085 | 0.269 | 0.516 | 0.534 | 0.570 |
| 6.02 | 0.106 | 0.161 | 0.274 | 0.333 | 0.533 |
| 8.01 | 0.096 | 0.275 | 0.536 | 0.539 | 0.576 |
| 10.00 | 0.116 | 0.269 | 0.557 | 0.534 | 0.567 |
| 11.98 | 0.100 | 0.203 | 0.246 | 0.344 | 0.578 |
| 13.97 | 0.098 | 0.256 | 0.589 | 0.566 | 0.564 |
| 16.01 | 0.113 | 0.234 | 0.524 | 0.516 | 0.550 |

The mean squared displacement of Tl, in Å²:

| Time (ps) | 300 K | 600 K | 900 K | 1225 K | 1525 K |
| --- | --- | --- | --- | --- | --- |
| 0.05 | 0.009 | 0.018 | 0.028 | 0.036 | 0.046 |
| 0.10 | 0.031 | 0.063 | 0.098 | 0.126 | 0.161 |
| 0.15 | 0.057 | 0.114 | 0.179 | 0.230 | 0.293 |
| 0.26 | 0.085 | 0.175 | 0.280 | 0.355 | 0.460 |
| 0.46 | 0.064 | 0.146 | 0.241 | 0.288 | 0.390 |
| 0.77 | 0.092 | 0.199 | 0.331 | 0.322 | 0.403 |
| 1.33 | 0.123 | 0.259 | 0.556 | 0.409 | 0.532 |
| 2.29 | 0.138 | 0.282 | 0.883 | 0.422 | 0.570 |
| 3.98 | 0.096 | 0.273 | 0.776 | 0.424 | 0.527 |
| 6.02 | 0.094 | 0.150 | 0.236 | 0.280 | 0.454 |
| 8.01 | 0.091 | 0.254 | 0.753 | 0.384 | 0.501 |
| 10.00 | 0.121 | 0.277 | 0.781 | 0.424 | 0.509 |
| 11.98 | 0.085 | 0.165 | 0.232 | 0.330 | 0.496 |
| 13.97 | 0.118 | 0.252 | 0.743 | 0.362 | 0.500 |
| 16.01 | 0.090 | 0.251 | 0.803 | 0.420 | 0.529 |

U is the variance of an atom's position along one direction, for the atoms that kept to one site, with their mean position over each picosecond within 1 Å of it, and B = 8π²U is the thermal factor that diffraction would measure. Their errors are from the scatter among copies of one site, and from how far the run was off its temperature, and are doubled, since the copies don't move independently. The counts and the furthest move compare an atom's mean position in the last picosecond with that in the first, so they leave out vibration and fast turning. D is a sixth of the slope of the mean squared displacement, between a tenth and four tenths of the run. It is resolved if it's over three times its error, from resampling the atoms, and ten atoms went beyond 2 Å, or if it's over twice its error and five went beyond 6 Å. The element then diffuses if two went beyond 6 Å, and otherwise D is an upper limit. Short of that, it changes place if any atom went beyond 2 Å, and strays if over a quarter of its atoms didn't keep to one site. Otherwise it vibrates, off its site if half its atoms ended over 0.5 Å from any.

| T (K) | Element | Atoms | Kept one site | Median from a site (Å) | U (Å²) | B (Å²) | Over 2 Å | Over 6 Å | Furthest (Å) | D (cm²/s) | Verdict |
| --- | --- | --- | --- | --- | --- | --- | --- | --- | --- | --- | --- |
| 300 | Nb | 72 | 72 | 0.17 | 0.0142 ± 0.0003 | 1.12 ± 0.02 | 0 | 0 | 0.3 | not resolved | vibrates |
| 300 | Lu | 324 | 324 | 0.15 | 0.0172 ± 0.0003 | 1.35 ± 0.02 | 0 | 0 | 0.3 | not resolved | vibrates |
| 300 | Tl | 36 | 36 | 0.21 | 0.0172 ± 0.0004 | 1.36 ± 0.03 | 0 | 0 | 0.3 | not resolved | vibrates |
| 600 | Nb | 72 | 72 | 0.15 | 0.0275 ± 0.0002 | 2.17 ± 0.01 | 0 | 0 | 0.7 | not resolved | vibrates |
| 600 | Lu | 324 | 324 | 0.20 | 0.0400 ± 0.0001 | 3.16 ± 0.01 | 0 | 0 | 0.9 | not resolved | vibrates |
| 600 | Tl | 36 | 36 | 0.15 | 0.0380 ± 0.0005 | 3.00 ± 0.04 | 0 | 0 | 0.8 | not resolved | vibrates |
| 900 | Nb | 72 | 72 | 0.30 | 0.0868 ± 0.0017 | 6.85 ± 0.13 | 0 | 0 | 0.9 | not resolved | vibrates |
| 900 | Lu | 324 | 324 | 0.32 | 0.0755 ± 0.0014 | 5.96 ± 0.11 | 0 | 0 | 0.9 | not resolved | vibrates |
| 900 | Tl | 36 | 36 | 0.32 | 0.0992 ± 0.0020 | 7.83 ± 0.16 | 0 | 0 | 0.9 | not resolved | vibrates |
| 1225 | Nb | 72 | 72 | 0.11 | 0.0474 ± 0.0003 | 3.74 ± 0.02 | 0 | 0 | 0.4 | not resolved | vibrates |
| 1225 | Lu | 324 | 324 | 0.25 | 0.0800 ± 0.0004 | 6.32 ± 0.03 | 0 | 0 | 1.0 | not resolved | vibrates |
| 1225 | Tl | 36 | 36 | 0.17 | 0.0638 ± 0.0008 | 5.03 ± 0.06 | 0 | 0 | 0.7 | not resolved | vibrates |
| 1525 | Nb | 72 | 72 | 0.25 | 0.0652 ± 0.0009 | 5.15 ± 0.07 | 0 | 0 | 0.4 | not resolved | vibrates |
| 1525 | Lu | 324 | 324 | 0.29 | 0.0940 ± 0.0013 | 7.42 ± 0.10 | 0 | 0 | 1.0 | not resolved | vibrates |
| 1525 | Tl | 36 | 36 | 0.23 | 0.0834 ± 0.0017 | 6.59 ± 0.14 | 0 | 0 | 0.5 | not resolved | vibrates |

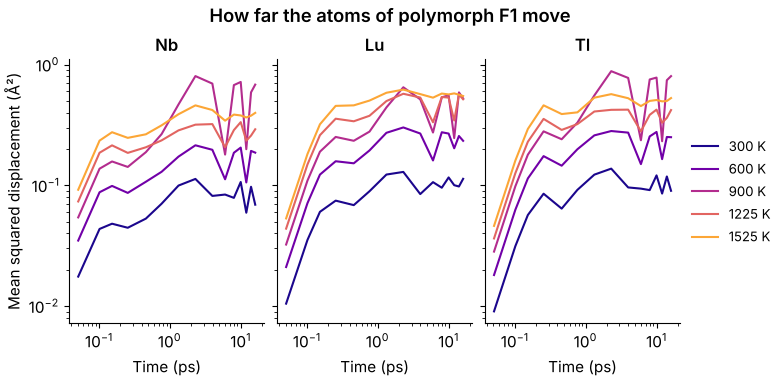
Each element's mean squared displacement against time in polymorph F1, with no defects put in. A level line is bounded motion, such as vibration or a group's turning, and one that keeps rising is hopping, diffusion or the sliding of layers or chains.

### Radial distributions

g(r) is the density of one element's atoms at a distance r from another's, over their mean density. It was gathered in the mean cell in steps of 0.05 Å, and is printed in steps of 0.1 Å from the first that isn't empty.

At 300 K:

| r (Å) | Nb–Nb | Nb–Lu | Nb–Tl | Lu–Lu | Lu–Tl | Tl–Tl |
| --- | --- | --- | --- | --- | --- | --- |
| 2.55 | 0.22 | 0 | 0 | 0 | 0 | 0 |
| 2.65 | 4.96 | 0 | 0 | 0 | 0 | 0 |
| 2.75 | 19.82 | 0 | 0 | 0 | 0 | 0 |
| 2.85 | 32.98 | 0.02 | 0 | 0 | 0.01 | 0 |
| 2.95 | 28.44 | 0.37 | 0 | 0 | 0.28 | 0 |
| 3.05 | 11.57 | 1.80 | 0 | 0 | 2.72 | 0.12 |
| 3.15 | 5.37 | 2.47 | 0 | 0.13 | 7.43 | 0.81 |
| 3.25 | 4.78 | 1.44 | 0 | 1.51 | 7.40 | 6.80 |
| 3.35 | 10.29 | 0.57 | 0 | 6.01 | 3.29 | 19.67 |
| 3.45 | 16.13 | 0.27 | 0 | 9.09 | 0.72 | 27.99 |
| 3.55 | 10.52 | 0.08 | 0.01 | 6.13 | 0.07 | 20.45 |
| 3.65 | 2.93 | 0.01 | 0.05 | 1.96 | 0 | 7.76 |
| 3.75 | 0.45 | 0 | 0.26 | 0.34 | 0 | 1.36 |
| 3.85 | 0.07 | 0 | 0.84 | 0.04 | 0 | 0.18 |
| 3.95 | 0 | 0 | 1.96 | 0.04 | 0 | 0 |
| 4.05 | 0 | 0 | 2.42 | 0.08 | 0 | 0 |
| 4.15 | 0 | 0 | 1.57 | 0.11 | 0.01 | 0 |
| 4.25 | 0.01 | 0 | 0.57 | 0.09 | 0.06 | 0 |
| 4.35 | 0.28 | 0 | 0.13 | 0.04 | 0.18 | 0 |
| 4.45 | 1.78 | 0.01 | 0.01 | 0.02 | 0.34 | 0.01 |
| 4.55 | 5.32 | 0.07 | 0 | 0.07 | 0.39 | 0.53 |
| 4.65 | 8.62 | 0.36 | 0 | 0.38 | 0.26 | 2.65 |
| 4.75 | 9.03 | 0.77 | 0 | 1.12 | 0.11 | 7.11 |
| 4.85 | 9.68 | 0.78 | 0 | 1.91 | 0.02 | 12.53 |
| 4.95 | 7.44 | 0.37 | 0.07 | 1.82 | 0 | 11.34 |
| 5.05 | 2.98 | 0.08 | 0.64 | 0.94 | 0 | 6.28 |

At 600 K:

| r (Å) | Nb–Nb | Nb–Lu | Nb–Tl | Lu–Lu | Lu–Tl | Tl–Tl |
| --- | --- | --- | --- | --- | --- | --- |
| 2.45 | 0.06 | 0 | 0 | 0 | 0 | 0 |
| 2.55 | 1.48 | 0 | 0 | 0 | 0 | 0 |
| 2.65 | 8.04 | 0 | 0 | 0 | 0 | 0 |
| 2.75 | 19.09 | 0.01 | 0 | 0 | 0.01 | 0 |
| 2.85 | 26.15 | 0.13 | 0 | 0 | 0.15 | 0 |
| 2.95 | 24.40 | 0.69 | 0 | 0.01 | 1.09 | 0.20 |
| 3.05 | 15.40 | 1.46 | 0 | 0.11 | 3.40 | 1.21 |
| 3.15 | 8.63 | 1.94 | 0 | 0.75 | 5.71 | 3.83 |
| 3.25 | 7.59 | 1.44 | 0 | 2.56 | 5.69 | 9.90 |
| 3.35 | 10.28 | 0.76 | 0 | 5.16 | 3.69 | 16.84 |
| 3.45 | 11.32 | 0.38 | 0.02 | 6.58 | 1.59 | 19.64 |
| 3.55 | 9.70 | 0.17 | 0.03 | 5.38 | 0.55 | 16.91 |
| 3.65 | 4.69 | 0.06 | 0.18 | 2.99 | 0.12 | 10.53 |
| 3.75 | 1.74 | 0.01 | 0.51 | 1.22 | 0.03 | 4.47 |
| 3.85 | 0.50 | 0 | 0.95 | 0.40 | 0 | 1.67 |
| 3.95 | 0.12 | 0 | 1.49 | 0.14 | 0 | 0.43 |
| 4.05 | 0.02 | 0 | 1.73 | 0.09 | 0.01 | 0.11 |
| 4.15 | 0.06 | 0 | 1.48 | 0.09 | 0.03 | 0 |
| 4.25 | 0.23 | 0 | 0.87 | 0.08 | 0.09 | 0.02 |
| 4.35 | 0.83 | 0.01 | 0.44 | 0.06 | 0.15 | 0.11 |
| 4.45 | 2.56 | 0.04 | 0.12 | 0.10 | 0.26 | 0.51 |
| 4.55 | 4.72 | 0.14 | 0.03 | 0.24 | 0.30 | 1.69 |
| 4.65 | 6.86 | 0.37 | 0.01 | 0.54 | 0.26 | 3.79 |
| 4.75 | 8.68 | 0.57 | 0.02 | 0.99 | 0.16 | 6.82 |
| 4.85 | 8.74 | 0.58 | 0.08 | 1.38 | 0.09 | 8.88 |
| 4.95 | 7.33 | 0.44 | 0.40 | 1.40 | 0.02 | 8.58 |
| 5.05 | 4.70 | 0.21 | 1.16 | 1.08 | 0.01 | 6.64 |

At 900 K:

| r (Å) | Nb–Nb | Nb–Lu | Nb–Tl | Lu–Lu | Lu–Tl | Tl–Tl |
| --- | --- | --- | --- | --- | --- | --- |
| 2.45 | 0.50 | 0 | 0 | 0 | 0 | 0 |
| 2.55 | 2.82 | 0 | 0 | 0 | 0 | 0 |
| 2.65 | 8.97 | 0 | 0 | 0 | 0 | 0 |
| 2.75 | 18.64 | 0.04 | 0 | 0 | 0.04 | 0 |
| 2.85 | 23.59 | 0.23 | 0 | 0.01 | 0.46 | 0.25 |
| 2.95 | 22.13 | 0.77 | 0 | 0.07 | 1.62 | 0.74 |
| 3.05 | 16.27 | 1.32 | 0 | 0.40 | 3.39 | 2.17 |
| 3.15 | 10.58 | 1.60 | 0 | 1.36 | 4.69 | 6.22 |
| 3.25 | 8.93 | 1.36 | 0.01 | 2.99 | 4.69 | 10.53 |
| 3.35 | 9.74 | 0.87 | 0.01 | 4.54 | 3.44 | 13.67 |
| 3.45 | 9.74 | 0.50 | 0.05 | 5.10 | 2.06 | 15.57 |
| 3.55 | 8.35 | 0.21 | 0.12 | 4.49 | 1.04 | 13.92 |
| 3.65 | 5.34 | 0.11 | 0.31 | 3.10 | 0.42 | 10.59 |
| 3.75 | 2.71 | 0.04 | 0.51 | 1.81 | 0.16 | 6.75 |
| 3.85 | 1.32 | 0.01 | 0.81 | 0.92 | 0.06 | 3.54 |
| 3.95 | 0.37 | 0.01 | 1.24 | 0.44 | 0.03 | 1.53 |
| 4.05 | 0.15 | 0 | 1.41 | 0.21 | 0.04 | 0.43 |
| 4.15 | 0.13 | 0 | 1.29 | 0.13 | 0.07 | 0.15 |
| 4.25 | 0.50 | 0.01 | 0.89 | 0.12 | 0.10 | 0.21 |
| 4.35 | 1.26 | 0.02 | 0.65 | 0.14 | 0.15 | 0.63 |
| 4.45 | 2.66 | 0.07 | 0.34 | 0.21 | 0.19 | 0.96 |
| 4.55 | 4.71 | 0.17 | 0.17 | 0.35 | 0.22 | 2.41 |
| 4.65 | 6.62 | 0.31 | 0.05 | 0.60 | 0.21 | 4.25 |
| 4.75 | 7.67 | 0.50 | 0.07 | 0.84 | 0.15 | 5.49 |
| 4.85 | 8.14 | 0.52 | 0.20 | 1.06 | 0.11 | 7.21 |
| 4.95 | 6.94 | 0.42 | 0.57 | 1.12 | 0.07 | 7.17 |
| 5.05 | 5.39 | 0.27 | 1.24 | 0.98 | 0.05 | 5.93 |
| 5.15 | 4.45 | 0.14 | 2.23 | 0.74 | 0.03 | 3.80 |

At 1225 K:

| r (Å) | Nb–Nb | Nb–Lu | Nb–Tl | Lu–Lu | Lu–Tl | Tl–Tl |
| --- | --- | --- | --- | --- | --- | --- |
| 2.25 | 0.03 | 0 | 0 | 0 | 0 | 0 |
| 2.35 | 0.13 | 0 | 0 | 0 | 0 | 0 |
| 2.45 | 1.06 | 0 | 0 | 0 | 0 | 0 |
| 2.55 | 4.13 | 0 | 0 | 0 | 0 | 0 |
| 2.65 | 10.90 | 0.02 | 0 | 0 | 0 | 0 |
| 2.75 | 17.20 | 0.12 | 0 | 0.01 | 0.16 | 0.08 |
| 2.85 | 20.91 | 0.34 | 0 | 0.04 | 0.72 | 0.22 |
| 2.95 | 19.75 | 0.78 | 0 | 0.21 | 1.86 | 1.50 |
| 3.05 | 15.97 | 1.17 | 0 | 0.73 | 3.15 | 4.28 |
| 3.15 | 12.49 | 1.35 | 0.01 | 1.76 | 4.00 | 7.59 |
| 3.25 | 10.71 | 1.19 | 0.02 | 2.98 | 3.91 | 10.53 |
| 3.35 | 10.08 | 0.90 | 0.02 | 4.02 | 3.30 | 12.60 |
| 3.45 | 9.45 | 0.55 | 0.05 | 4.29 | 2.31 | 13.19 |
| 3.55 | 7.31 | 0.34 | 0.12 | 3.86 | 1.33 | 12.40 |
| 3.65 | 5.42 | 0.18 | 0.29 | 2.98 | 0.73 | 10.05 |
| 3.75 | 3.25 | 0.09 | 0.54 | 2.02 | 0.37 | 7.12 |
| 3.85 | 1.55 | 0.04 | 0.69 | 1.25 | 0.14 | 4.31 |
| 3.95 | 0.77 | 0.01 | 0.97 | 0.73 | 0.07 | 2.18 |
| 4.05 | 0.34 | 0.01 | 1.19 | 0.42 | 0.04 | 0.89 |
| 4.15 | 0.33 | 0.01 | 1.10 | 0.28 | 0.04 | 0.47 |
| 4.25 | 0.65 | 0.02 | 1.01 | 0.22 | 0.09 | 0.63 |
| 4.35 | 1.48 | 0.04 | 0.77 | 0.25 | 0.12 | 0.88 |
| 4.45 | 3.06 | 0.09 | 0.49 | 0.30 | 0.15 | 1.80 |
| 4.55 | 4.65 | 0.18 | 0.30 | 0.44 | 0.19 | 3.10 |
| 4.65 | 6.31 | 0.29 | 0.17 | 0.58 | 0.21 | 4.04 |
| 4.75 | 7.44 | 0.40 | 0.15 | 0.74 | 0.17 | 5.32 |
| 4.85 | 7.40 | 0.43 | 0.29 | 0.86 | 0.13 | 6.20 |
| 4.95 | 6.31 | 0.38 | 0.68 | 0.87 | 0.11 | 6.14 |
| 5.05 | 5.61 | 0.30 | 1.29 | 0.85 | 0.09 | 5.33 |
| 5.15 | 4.70 | 0.21 | 1.99 | 0.74 | 0.09 | 4.41 |

At 1525 K:

| r (Å) | Nb–Nb | Nb–Lu | Nb–Tl | Lu–Lu | Lu–Tl | Tl–Tl |
| --- | --- | --- | --- | --- | --- | --- |
| 2.25 | 0.02 | 0 | 0 | 0 | 0 | 0 |
| 2.35 | 0.20 | 0 | 0 | 0 | 0 | 0 |
| 2.45 | 1.54 | 0 | 0 | 0 | 0 | 0 |
| 2.55 | 5.65 | 0.01 | 0 | 0 | 0.01 | 0 |
| 2.65 | 10.68 | 0.04 | 0 | 0 | 0.06 | 0.04 |
| 2.75 | 16.97 | 0.16 | 0 | 0.02 | 0.31 | 0.24 |
| 2.85 | 19.47 | 0.42 | 0 | 0.08 | 0.90 | 1.00 |
| 2.95 | 18.50 | 0.74 | 0 | 0.35 | 1.84 | 2.95 |
| 3.05 | 16.44 | 1.10 | 0.01 | 0.92 | 2.93 | 4.96 |
| 3.15 | 13.64 | 1.17 | 0.03 | 1.84 | 3.40 | 7.67 |
| 3.25 | 11.86 | 1.10 | 0.01 | 2.89 | 3.48 | 10.41 |
| 3.35 | 9.68 | 0.87 | 0.06 | 3.62 | 2.98 | 11.98 |
| 3.45 | 8.64 | 0.62 | 0.03 | 3.85 | 2.27 | 12.26 |
| 3.55 | 7.05 | 0.40 | 0.13 | 3.55 | 1.58 | 9.82 |
| 3.65 | 5.03 | 0.23 | 0.27 | 2.89 | 1.09 | 8.99 |
| 3.75 | 3.61 | 0.13 | 0.48 | 2.10 | 0.60 | 7.05 |
| 3.85 | 2.16 | 0.06 | 0.60 | 1.46 | 0.34 | 4.77 |
| 3.95 | 1.18 | 0.04 | 0.77 | 0.94 | 0.18 | 3.18 |
| 4.05 | 0.64 | 0.02 | 0.91 | 0.62 | 0.11 | 2.03 |
| 4.15 | 0.58 | 0.02 | 0.99 | 0.43 | 0.09 | 1.19 |
| 4.25 | 1.02 | 0.02 | 0.91 | 0.33 | 0.09 | 1.10 |
| 4.35 | 1.79 | 0.04 | 0.79 | 0.33 | 0.11 | 1.67 |
| 4.45 | 3.04 | 0.09 | 0.64 | 0.37 | 0.13 | 2.45 |
| 4.55 | 4.68 | 0.18 | 0.49 | 0.44 | 0.15 | 2.90 |
| 4.65 | 5.95 | 0.28 | 0.34 | 0.58 | 0.17 | 4.14 |
| 4.75 | 6.95 | 0.35 | 0.33 | 0.66 | 0.17 | 4.80 |
| 4.85 | 6.97 | 0.38 | 0.38 | 0.74 | 0.14 | 4.94 |
| 4.95 | 6.47 | 0.36 | 0.72 | 0.78 | 0.14 | 5.53 |
| 5.05 | 5.84 | 0.31 | 1.16 | 0.79 | 0.15 | 4.75 |
| 5.15 | 5.40 | 0.26 | 1.59 | 0.72 | 0.18 | 4.26 |

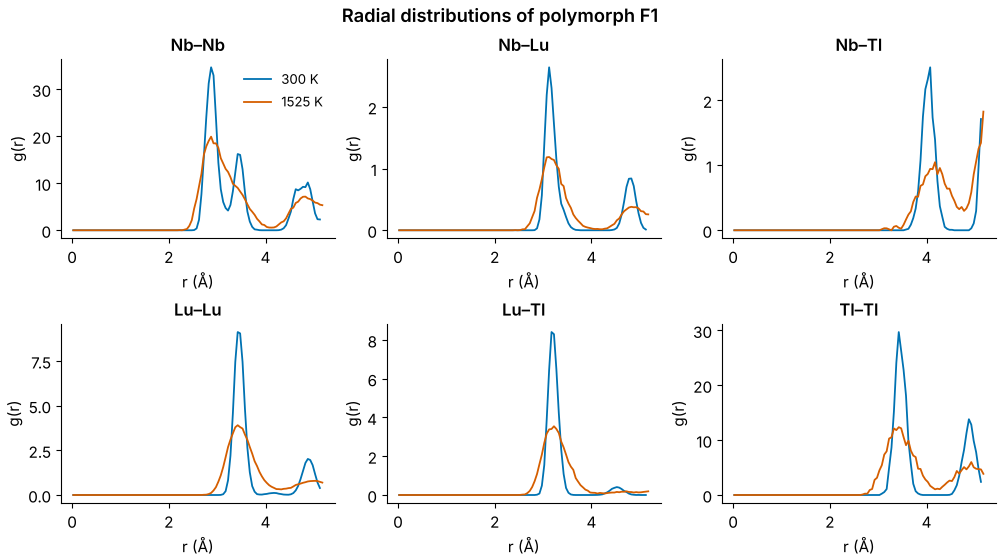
The radial distribution of each pair of elements in polymorph F1, at 300 and 1525 K.

The number of neighbours is the integral of 4πr²ρ g(r) out to the minimum after the first peak, on the finer steps. A peak under 0.8 doesn't count, and a pair is left out unless g(r), smoothed, then falls to under 1 and under 0.6 of the peak within the range gathered.

| T (K) | Pair | Peak (Å) | Height | Minimum (Å) | Of the second round the first | Of the first round the second |
| --- | --- | --- | --- | --- | --- | --- |
| 900 | Nb–Nb | 2.88 | 24.2 | 4.10 | 11.00 | 11.00 |
| 1225 | Nb–Nb | 2.88 | 21.4 | 4.15 | 11.01 | 11.01 |
| 1525 | Nb–Nb | 2.88 | 19.9 | 4.15 | 11.01 | 11.01 |
| 300 | Nb–Lu | 3.12 | 2.6 | 3.90 | 2.50 | 0.56 |
| 600 | Nb–Lu | 3.12 | 1.9 | 4.10 | 2.50 | 0.56 |
| 900 | Nb–Lu | 3.12 | 1.6 | 4.15 | 2.50 | 0.56 |
| 1225 | Nb–Lu | 3.12 | 1.4 | 4.10 | 2.50 | 0.56 |
| 1525 | Nb–Lu | 3.12 | 1.2 | 4.20 | 2.51 | 0.56 |
| 300 | Nb–Tl | 4.08 | 2.5 | 4.70 | 0.50 | 1.00 |
| 600 | Nb–Tl | 4.03 | 1.9 | 4.70 | 0.50 | 1.00 |
| 900 | Nb–Tl | 4.08 | 1.4 | 4.70 | 0.50 | 1.00 |
| 1225 | Nb–Tl | 4.03 | 1.3 | 4.75 | 0.50 | 1.01 |
| 1525 | Nb–Tl | 4.17 | 1.0 | 4.75 | 0.50 | 0.99 |
| 300 | Lu–Lu | 3.43 | 9.1 | 4.45 | 10.89 | 10.89 |
| 600 | Lu–Lu | 3.43 | 6.6 | 4.35 | 10.86 | 10.86 |
| 900 | Lu–Lu | 3.43 | 5.2 | 4.25 | 10.81 | 10.81 |
| 1225 | Lu–Lu | 3.43 | 4.4 | 4.30 | 10.84 | 10.84 |
| 1525 | Lu–Lu | 3.43 | 3.9 | 4.35 | 10.91 | 10.91 |
| 300 | Lu–Tl | 3.18 | 8.4 | 3.80 | 0.89 | 8.00 |
| 600 | Lu–Tl | 3.23 | 6.1 | 3.95 | 0.89 | 8.00 |
| 900 | Lu–Tl | 3.23 | 4.9 | 4.00 | 0.89 | 8.01 |
| 1225 | Lu–Tl | 3.18 | 4.0 | 4.15 | 0.89 | 8.02 |
| 1525 | Lu–Tl | 3.23 | 3.5 | 4.25 | 0.90 | 8.08 |
| 300 | Tl–Tl | 3.43 | 29.7 | 4.05 | 4.00 | 4.00 |
| 600 | Tl–Tl | 3.43 | 20.2 | 4.20 | 4.00 | 4.00 |
| 900 | Tl–Tl | 3.48 | 16.5 | 4.20 | 4.00 | 4.00 |
| 1225 | Tl–Tl | 3.53 | 13.6 | 4.20 | 4.00 | 4.00 |

### Vibrational spectra

Each element's spectrum is the power of the Fourier transform of its velocities, in overlapping windows of 4 ps, with the frequencies corrected for the time step. For comparison the 1296 harmonic modes of the same box were found at 0 K by finite displacements, up to 6.4 THz, and none is imaginary beyond 0.3i THz. The difference between the two is from expansion and anharmonic motion.

The spectrum of Nb in 1/THz, smoothed by a Gaussian of σ = 0.15 THz, up to 7.4 THz and without the empty rows:

| THz | Harmonic | 300 K | 600 K | 900 K | 1225 K | 1525 K |
| --- | --- | --- | --- | --- | --- | --- |
| 0.12 | 0.010 | 0.016 | 0.010 | 0.023 | 0.008 | 0.006 |
| 0.38 | 0.011 | 0.018 | 0.015 | 0.019 | 0.011 | 0.010 |
| 0.62 | 0.011 | 0.016 | 0.015 | 0.014 | 0.013 | 0.014 |
| 0.88 | 0.015 | 0.017 | 0.015 | 0.018 | 0.018 | 0.018 |
| 1.12 | 0.023 | 0.022 | 0.021 | 0.025 | 0.025 | 0.026 |
| 1.38 | 0.030 | 0.028 | 0.030 | 0.031 | 0.032 | 0.036 |
| 1.62 | 0.052 | 0.043 | 0.041 | 0.042 | 0.045 | 0.055 |
| 1.88 | 0.111 | 0.072 | 0.063 | 0.068 | 0.071 | 0.087 |
| 2.12 | 0.137 | 0.113 | 0.101 | 0.109 | 0.112 | 0.130 |
| 2.38 | 0.121 | 0.137 | 0.145 | 0.148 | 0.156 | 0.172 |
| 2.62 | 0.121 | 0.128 | 0.158 | 0.153 | 0.177 | 0.192 |
| 2.88 | 0.117 | 0.135 | 0.179 | 0.181 | 0.217 | 0.210 |
| 3.12 | 0.188 | 0.197 | 0.231 | 0.237 | 0.255 | 0.228 |
| 3.38 | 0.226 | 0.222 | 0.241 | 0.252 | 0.258 | 0.246 |
| 3.62 | 0.215 | 0.244 | 0.280 | 0.282 | 0.274 | 0.257 |
| 3.88 | 0.336 | 0.299 | 0.310 | 0.298 | 0.258 | 0.237 |
| 4.12 | 0.333 | 0.285 | 0.249 | 0.244 | 0.207 | 0.206 |
| 4.38 | 0.193 | 0.207 | 0.203 | 0.201 | 0.197 | 0.209 |
| 4.62 | 0.178 | 0.196 | 0.228 | 0.225 | 0.248 | 0.267 |
| 4.88 | 0.272 | 0.268 | 0.287 | 0.284 | 0.300 | 0.309 |
| 5.12 | 0.295 | 0.333 | 0.305 | 0.304 | 0.298 | 0.290 |
| 5.38 | 0.282 | 0.351 | 0.284 | 0.287 | 0.269 | 0.253 |
| 5.62 | 0.354 | 0.306 | 0.246 | 0.231 | 0.209 | 0.194 |
| 5.88 | 0.265 | 0.191 | 0.163 | 0.131 | 0.120 | 0.114 |
| 6.12 | 0.063 | 0.076 | 0.072 | 0.057 | 0.060 | 0.058 |
| 6.38 | 0.029 | 0.027 | 0.030 | 0.028 | 0.034 | 0.033 |
| 6.62 | 0.007 | 0.011 | 0.015 | 0.017 | 0.023 | 0.024 |
| 6.88 | 0.000 | 0.006 | 0.010 | 0.013 | 0.016 | 0.019 |
| 7.12 | 0.000 | 0.005 | 0.008 | 0.010 | 0.013 | 0.015 |
| 7.38 | 0.000 | 0.004 | 0.006 | 0.008 | 0.011 | 0.012 |

The spectrum of Lu in 1/THz, smoothed by a Gaussian of σ = 0.15 THz, up to 7.4 THz and without the empty rows:

| THz | Harmonic | 300 K | 600 K | 900 K | 1225 K | 1525 K |
| --- | --- | --- | --- | --- | --- | --- |
| 0.12 | 0.018 | 0.030 | 0.033 | 0.036 | 0.021 | 0.019 |
| 0.38 | 0.024 | 0.040 | 0.047 | 0.036 | 0.034 | 0.043 |
| 0.62 | 0.024 | 0.034 | 0.043 | 0.038 | 0.056 | 0.076 |
| 0.88 | 0.025 | 0.041 | 0.051 | 0.078 | 0.105 | 0.122 |
| 1.12 | 0.058 | 0.111 | 0.120 | 0.165 | 0.175 | 0.189 |
| 1.38 | 0.209 | 0.223 | 0.219 | 0.249 | 0.247 | 0.259 |
| 1.62 | 0.290 | 0.277 | 0.275 | 0.289 | 0.308 | 0.311 |
| 1.88 | 0.283 | 0.316 | 0.337 | 0.343 | 0.365 | 0.363 |
| 2.12 | 0.372 | 0.416 | 0.427 | 0.430 | 0.430 | 0.426 |
| 2.38 | 0.493 | 0.498 | 0.491 | 0.487 | 0.485 | 0.482 |
| 2.62 | 0.497 | 0.502 | 0.530 | 0.508 | 0.506 | 0.492 |
| 2.88 | 0.550 | 0.535 | 0.541 | 0.480 | 0.454 | 0.425 |
| 3.12 | 0.670 | 0.469 | 0.408 | 0.350 | 0.316 | 0.292 |
| 3.38 | 0.301 | 0.253 | 0.207 | 0.197 | 0.178 | 0.171 |
| 3.62 | 0.099 | 0.112 | 0.101 | 0.106 | 0.102 | 0.101 |
| 3.88 | 0.044 | 0.054 | 0.055 | 0.060 | 0.062 | 0.062 |
| 4.12 | 0.019 | 0.027 | 0.031 | 0.037 | 0.039 | 0.040 |
| 4.38 | 0.009 | 0.015 | 0.019 | 0.024 | 0.026 | 0.028 |
| 4.62 | 0.003 | 0.009 | 0.013 | 0.017 | 0.020 | 0.022 |
| 4.88 | 0.002 | 0.007 | 0.010 | 0.013 | 0.016 | 0.017 |
| 5.12 | 0.002 | 0.005 | 0.008 | 0.010 | 0.012 | 0.013 |
| 5.38 | 0.001 | 0.004 | 0.006 | 0.007 | 0.009 | 0.010 |
| 5.62 | 0.001 | 0.003 | 0.004 | 0.005 | 0.006 | 0.007 |
| 5.88 | 0.001 | 0.002 | 0.003 | 0.003 | 0.004 | 0.005 |
| 6.12 | 0.000 | 0.001 | 0.001 | 0.002 | 0.003 | 0.003 |
| 6.38 | 0.000 | 0.000 | 0.001 | 0.001 | 0.002 | 0.002 |
| 6.62 | 0.000 | 0.000 | 0.001 | 0.001 | 0.001 | 0.002 |
| 6.88 | 0.000 | 0.000 | 0.000 | 0.001 | 0.001 | 0.001 |
| 7.12 | 0.000 | 0.000 | 0.000 | 0.000 | 0.001 | 0.001 |
| 7.38 | 0.000 | 0.000 | 0.000 | 0.000 | 0.001 | 0.001 |

The spectrum of Tl in 1/THz, smoothed by a Gaussian of σ = 0.15 THz, up to 7.4 THz and without the empty rows:

| THz | Harmonic | 300 K | 600 K | 900 K | 1225 K | 1525 K |
| --- | --- | --- | --- | --- | --- | --- |
| 0.12 | 0.023 | 0.035 | 0.032 | 0.052 | 0.020 | 0.018 |
| 0.38 | 0.027 | 0.041 | 0.050 | 0.044 | 0.032 | 0.030 |
| 0.62 | 0.023 | 0.032 | 0.045 | 0.036 | 0.040 | 0.041 |
| 0.88 | 0.027 | 0.044 | 0.050 | 0.072 | 0.080 | 0.091 |
| 1.12 | 0.119 | 0.163 | 0.165 | 0.226 | 0.223 | 0.239 |
| 1.38 | 0.414 | 0.356 | 0.362 | 0.410 | 0.407 | 0.412 |
| 1.62 | 0.516 | 0.529 | 0.542 | 0.551 | 0.550 | 0.560 |
| 1.88 | 0.789 | 0.690 | 0.690 | 0.639 | 0.627 | 0.635 |
| 2.12 | 0.619 | 0.596 | 0.580 | 0.504 | 0.501 | 0.484 |
| 2.38 | 0.330 | 0.332 | 0.321 | 0.288 | 0.297 | 0.288 |
| 2.62 | 0.172 | 0.199 | 0.211 | 0.201 | 0.222 | 0.229 |
| 2.88 | 0.153 | 0.171 | 0.201 | 0.198 | 0.237 | 0.234 |
| 3.12 | 0.200 | 0.220 | 0.231 | 0.227 | 0.248 | 0.232 |
| 3.38 | 0.292 | 0.255 | 0.224 | 0.218 | 0.197 | 0.181 |
| 3.62 | 0.209 | 0.187 | 0.146 | 0.143 | 0.124 | 0.115 |
| 3.88 | 0.063 | 0.077 | 0.064 | 0.066 | 0.067 | 0.066 |
| 4.12 | 0.010 | 0.024 | 0.026 | 0.030 | 0.035 | 0.038 |
| 4.38 | 0.003 | 0.009 | 0.014 | 0.017 | 0.020 | 0.023 |
| 4.62 | 0.000 | 0.005 | 0.008 | 0.011 | 0.014 | 0.017 |
| 4.88 | 0.000 | 0.003 | 0.006 | 0.008 | 0.011 | 0.013 |
| 5.12 | 0.000 | 0.003 | 0.004 | 0.006 | 0.008 | 0.010 |
| 5.38 | 0.000 | 0.002 | 0.003 | 0.005 | 0.006 | 0.007 |
| 5.62 | 0.000 | 0.001 | 0.002 | 0.003 | 0.005 | 0.006 |
| 5.88 | 0.000 | 0.001 | 0.002 | 0.003 | 0.004 | 0.005 |
| 6.12 | 0.000 | 0.001 | 0.001 | 0.002 | 0.003 | 0.004 |
| 6.38 | 0.000 | 0.001 | 0.001 | 0.002 | 0.002 | 0.003 |
| 6.62 | 0.000 | 0.000 | 0.001 | 0.001 | 0.002 | 0.002 |
| 6.88 | 0.000 | 0.000 | 0.000 | 0.001 | 0.001 | 0.002 |
| 7.12 | 0.000 | 0.000 | 0.000 | 0.001 | 0.001 | 0.001 |
| 7.38 | 0.000 | 0.000 | 0.000 | 0.000 | 0.001 | 0.001 |

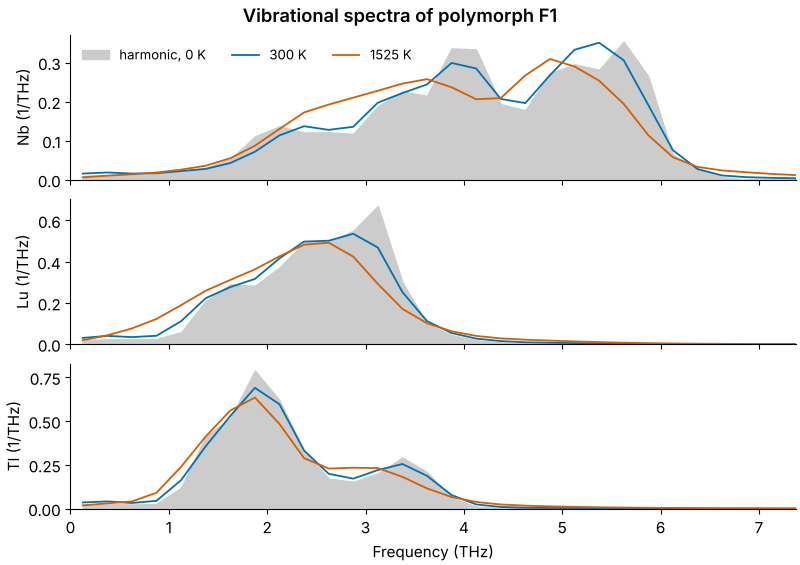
Each element's vibrational spectrum in polymorph F1, from its velocities at 300 and 1525 K, over the harmonic spectrum of the same box at 0 K (grey). Each curve has an area of 1.

Each element's mean frequency is the first moment of its spectrum before smoothing, from 0.2 THz to a quarter above the highest harmonic mode. Broad tails count in it, so it can rise while the peaks fall. The table has it in THz, with the error from the scatter between parts of the run, and its change from the harmonic one.

| Element | Harmonic | 300 K | 600 K | 900 K | 1225 K | 1525 K |
| --- | --- | --- | --- | --- | --- | --- |
| Nb | 4.15 | 4.18 ± 0.02 (+0.6%) | 4.11 ± 0.02 (−1.1%) | 4.06 ± 0.01 (−2.2%) | 4.05 ± 0.01 (−2.4%) | 4.02 ± 0.02 (−3.2%) |
| Lu | 2.51 | 2.45 ± 0.01 (−2.5%) | 2.42 ± 0.01 (−3.5%) | 2.40 ± 0.01 (−4.6%) | 2.37 ± 0.01 (−5.6%) | 2.34 ± 0.01 (−6.9%) |
| Tl | 2.19 | 2.20 ± 0.01 (+0.7%) | 2.18 ± 0.02 (−0.4%) | 2.16 ± 0.01 (−1.1%) | 2.19 ± 0.02 (+0.2%) | 2.18 ± 0.02 (−0.2%) |
